# Simulated properties of NaCr3Cl8O, polymorph S29

The nominal charges in NaCr3Cl8O are Na +1, Cr +3, Cl -1 and O -2. A structure search gave the polymorphs and their orderings their names. “The learned potential” is the interatomic potential of that search. Our DFT code, like VASP, is a plane-wave DFT code. r²SCAN+EpsX is a hybrid whose share of exact exchange is set by the crystal's calculated ε∞. These logs supplement a report on the compound, whose other calculations supply the inputs that aren't derived here.

S29, an ordered state, as relaxed in r²SCAN+rVV10 with no U, in fractional coordinates:
P1; a 5.851, b 6.483, c 14.365, α 91.7, β 98.1, γ 93.5
Na 0.924 0.266 0.872
Na 0.607 0.598 0.199
Cr 0.551 0.090 0.105
Cr 0.872 0.762 0.773
Cr 0.466 0.857 0.874
Cr 0.793 0.531 0.547
Cr 0.149 0.187 0.207
Cr 0.243 0.414 0.433
Cl 0.573 0.613 0.403
Cl 0.339 0.115 0.357
Cl 0.560 0.543 0.807
Cl 0.110 0.674 0.912
Cl 0.207 0.958 0.742
Cl 0.668 0.786 0.024
Cl 0.375 0.165 0.952
Cl 0.996 0.456 0.692
Cl 0.684 0.827 0.620
Cl 0.115 0.711 0.502
Cl 0.463 0.332 0.574
Cl 0.239 0.874 0.140
Cl 0.887 0.289 0.074
Cl 0.921 0.236 0.476
Cl 0.060 0.498 0.283
Cl 0.789 0.007 0.245
O 0.728 0.967 0.830
O 0.410 0.297 0.163
Na has 6 Cl/O at 2.21–2.98 Å; Cr has 6 Cl/O at 1.85–2.48 Å.
By those neighbours, no two Na share an anion; the Cr polyhedra share edges with one another and form sheets. All the bonds between cations and anions together form a three-dimensional network.

A calculation below may use another cell or other axes, or relax the structure again.

## Magnetism of NaCr3Cl8O, polymorph S29

These runs look for the magnetic ground state. They fix a Hubbard U, try several fillings of the open shells, and go on to compare spin orders where there are any to compare.

Starting structure, polymorph S29, as r²SCAN+rVV10 relaxed it
atoms  volume (Å³ an atom)
26     20.695

Our DFT code, linear response in r²SCAN+U, polymorph S29, in a first state, with U in = Cr 4.0 eV, cell repeated 2×1×1
Crystal: 52 atoms, lattice volume = 1076.162 Å³
Cr (atom 20 and its equivalents): n₀ = 4.3475, χ₀ = -0.2749 eV⁻¹, χ = -0.1397 eV⁻¹, U = 3.522 eV
Cr (atom 21 and its equivalents): n₀ = 4.3478, χ₀ = -0.2758 eV⁻¹, χ = -0.1398 eV⁻¹, U = 3.524 eV
Cr (atom 22 and its equivalents): n₀ = 4.3293, χ₀ = -0.2756 eV⁻¹, χ = -0.1398 eV⁻¹, U = 3.524 eV
Cr (atom 23 and its equivalents): n₀ = 4.3881, χ₀ = -0.2885 eV⁻¹, χ = -0.1425 eV⁻¹, U = 3.550 eV
Cr (atom 24 and its equivalents): n₀ = 4.3360, χ₀ = -0.2750 eV⁻¹, χ = -0.1396 eV⁻¹, U = 3.526 eV
Cr (atom 25 and its equivalents): n₀ = 4.3906, χ₀ = -0.2876 eV⁻¹, χ = -0.1424 eV⁻¹, U = 3.546 eV

Our DFT code, linear response in r²SCAN+U, polymorph S29, in the lowest state of the search below, with U in = Cr 3.53 eV, cell repeated 2×1×1
Crystal: 52 atoms, lattice volume = 1076.162 Å³
Cr (atom 20 and its equivalents): n₀ = 4.3617, χ₀ = -0.2795 eV⁻¹, χ = -0.1410 eV⁻¹, U = 3.512 eV
Cr (atom 21 and its equivalents): n₀ = 4.3619, χ₀ = -0.2804 eV⁻¹, χ = -0.1412 eV⁻¹, U = 3.515 eV
Cr (atom 22 and its equivalents): n₀ = 4.3435, χ₀ = -0.2802 eV⁻¹, χ = -0.1411 eV⁻¹, U = 3.514 eV
Cr (atom 23 and its equivalents): n₀ = 4.4009, χ₀ = -0.2928 eV⁻¹, χ = -0.1439 eV⁻¹, U = 3.535 eV
Cr (atom 24 and its equivalents): n₀ = 4.3502, χ₀ = -0.2795 eV⁻¹, χ = -0.1409 eV⁻¹, U = 3.517 eV
Cr (atom 25 and its equivalents): n₀ = 4.4033, χ₀ = -0.2919 eV⁻¹, χ = -0.1437 eV⁻¹, U = 3.531 eV

U by element, polymorph S29. The U used comes from the state before the last search, as the mean over that element's sites, and the last column is how far it moves when recalculated in that search's lowest state
element  U used (eV)  from             change (eV)
Cr       3.53         linear response  -0.01

Occupation-matrix control in r²SCAN+U, polymorph S29, Cr with 3 electrons: 12 of 12 starts converged, and the lowest 10 end within 1 meV an ion of each other
above lowest (eV an ion)  gap (eV)  moments (μB)
0.0000                    1.54      Cr |m| 2.40 to 2.81

Our DFT code, U-ramping in r²SCAN+U, polymorph S29 (some columns)
ramp step   1: up U = 0.0000 eV  F+E_penalty+E_count = -41784.73036870 eV  (n_scf = 21, accepted)
ramp step   2: up U = 0.2500 eV  F+E_penalty+E_count = -41783.86287617 eV  (n_scf = 12, accepted)
ramp step   3: up U = 0.5000 eV  F+E_penalty+E_count = -41783.00096903 eV  (n_scf = 12, accepted)
ramp step   4: up U = 1.0000 eV  F+E_penalty+E_count = -41781.29362901 eV  (n_scf = 12, accepted)
ramp step   5: up U = 1.5000 eV  F+E_penalty+E_count = -41779.60787536 eV  (n_scf = 12, accepted)
ramp step   6: up U = 2.2500 eV  F+E_penalty+E_count = -41777.11896460 eV  (n_scf = 14, accepted)
ramp step   7: up U = 3.0000 eV  F+E_penalty+E_count = -41774.67699544 eV  (n_scf = 15, accepted)
ramp step   8: up U = 3.5300 eV  F+E_penalty+E_count = -41772.97935527 eV  (n_scf = 14, accepted)

The routes to the ground state at that U, polymorph S29. Each is named for its start, which the run is free to leave. The fillings tried have the nominal charge's count of electrons, or one within an electron of it. Where none of them beat the state that the search began with, an element's lowest filling is that state's
route                          E (eV)        gap (eV)  moments (μB)
lowest of all                  -41772.97936  1.541     Cr +2.40,+2.40,+2.40,+2.81,+2.40,+2.81
each element's lowest filling  -41772.97935  1.541     Cr +2.40,+2.40,+2.40,+2.81,+2.40,+2.81
Our code's search              -41772.97935  1.542     Cr +2.40,+2.40,+2.40,+2.81,+2.40,+2.81
U-ramping                      -41772.97936  1.541     Cr +2.40,+2.40,+2.40,+2.81,+2.40,+2.81

Unlike fillings after relaxation of the cell and atoms in r²SCAN+U+D4, polymorph S29. The spin orders are calculated on filling 1
state      atoms  volume (Å³ an atom)  space group  E (eV)        gap (eV)  moments (μB)
filling 1  26     21.327               P1           -41775.41118  1.461     Cr +2.43,+2.43,+2.43,+2.85,+2.43,+2.85
filling 2  26     21.29                P1           -41774.14712  1.462     Cr +2.43,+2.43,+2.43,+0.98,+2.43,+2.84
filling 3  26     21.122               P1           -41768.12368  1.941     Cr +0.79,+0.78,+0.83,+0.95,+0.83,+0.96

The same in HSE06+D4, polymorph S29
state      E (eV)        gap (eV)  moments (μB)
filling 1  -41689.36715  2.681     Cr +2.38,+2.38,+2.38,+2.77,+2.38,+2.77
filling 2  -41688.25388  2.585     Cr +2.38,+2.38,+2.38,+0.94,+2.38,+2.76
filling 3  -41683.06893  2.914     Cr +0.78,+0.77,+0.81,+0.93,+0.80,+0.93

The primitive cell to which the supercells and wavevectors below refer, and its spins, polymorph S29
a =   5.9057   0.0025   0.0029  (Å; length 5.906)
b =  -0.4143   6.5267   0.0027  (Å; length 6.540)
c =  -2.0493  -0.5759  14.3845  (Å; length 14.541)
element  fractional position   moment (μB)
Cr       0.5514 0.0899 0.1047  +2.44
Cr       0.8725 0.7628 0.7726  +2.43
Cr       0.4659 0.8567 0.8734  +2.44
Cr       0.7932 0.5315 0.5472  +2.85
Cr       0.1489 0.1871 0.2066  +2.43
Cr       0.2433 0.4153 0.4328  +2.85

Collinear spin orders in r²SCAN+U, polymorph S29: the lowest 14 of 37, each against parallel spins in its own supercell (rows of the matrix on the primitive cell)
supercell    spins         above parallel (meV a primitive cell)  gap (eV)
100/011/002  uuuuuudddddd  0.815                                  1.46
100/020/001  uuuuuudddddd  10.324                                 1.47
100/010/001  udduuu        23.181                                 1.45
100/010/001  udddud        23.547                                 1.46
100/020/001  uddduuduuudd  26.857                                 1.45
100/010/001  uuudud        27.391                                 1.46
101/011/002  uuuuuudddddd  35.849                                 1.51
100/010/001  uddduu        36.109                                 1.47
100/020/001  uuududdddudu  36.887                                 1.48
200/010/001  uddduuduuudd  43.146                                 1.51
101/011/002  uddduuduuudd  43.702                                 1.51
100/020/001  udduudduuddu  50.908                                 1.46
101/011/002  udduuuduuddd  56.636                                 1.52
100/010/001  udduud        60.123                                 1.48

The order that is called the lowest from here on, polymorph S29
uuuuuu in 100/010/001

Heisenberg fit, E = −Σ J s·s′ over pairs of unit spins within 7.0 Å, polymorph S29: 37 orders, rms energy 80.197 meV, rms miss of an order that is left out 1.023 meV
pair   distance (Å)  pairs a cell  J (meV)  error (meV)
Cr–Cr  3.06–3.07     2             15.141   0.075
Cr–Cr  3.44–3.46     2             6.198    0.084
Cr–Cr  3.53–3.53     2             5.660    0.074
Cr–Cr  3.61–3.64     3             4.145    0.060
Cr–Cr  5.74–5.77     2             0.531    0.077
Cr–Cr  5.83–5.84     2             0.357    0.077
Cr–Cr  5.91–5.91     6             0.279    0.027
Cr–Cr  5.99–5.99     1             0.476    0.141
Cr–Cr  6.04–6.09     5             0.163    0.050
Cr–Cr  6.09–6.13     5             0.101    0.047
Cr–Cr  6.52–6.54     8             0.042    0.021
Cr–Cr  6.57–6.57     1             0.028    0.139
Cr–Cr  6.76–6.80     2             -0.158   0.108
Cr–Cr  6.86–6.90     5             0.004    0.048
Cr–Cr  6.94–6.97     5             -0.059   0.058
Cr–Cr  7.00–7.00     1             0.010    0.114

Our DFT code, HSE06, polymorph S29, the lowest order, run in supercell 100/011/002
Crystal: 52 atoms, lattice volume = 1109.012 Å³
Magnetization: 36.0000 μB (244.0000 up, 208.0000 down)
Absolute magnetization: 39.8615 μB (∫|ρ↑−ρ↓|, with the PAW one-centre terms)
E sigma→0 (E₀):  -83368.262502 eV

Our DFT code, HSE06, polymorph S29, a rival (uuuuuudddddd in 100/011/002), run in supercell 100/011/002
Crystal: 52 atoms, lattice volume = 1109.012 Å³
Magnetization: 0.0000 μB (226.0000 up, 226.0000 down)
Absolute magnetization: 39.8496 μB (∫|ρ↑−ρ↓|, with the PAW one-centre terms)
E sigma→0 (E₀):  -83368.263103 eV

That rival above the lowest order, polymorph S29. It is the closest among the orders that fit one supercell with the lowest, kept their moments before the hybrid and differ from it in the fitted pairs' alignments. The hybrid's difference is rounded to a hundredth of a meV
functional  meV a primitive cell
r²SCAN+U    0.815
HSE06       -0.300

Classical Monte Carlo on the fitted couplings, without anisotropy, polymorph S29. The order parameter m is the root of the spins' share in their strongest wavevector, and the other columns are the largest cell's. χ is from the net moment's mean square with nothing subtracted, so in a cell with a net moment it grows with the cell
T (K)  m, 432 spins  m, 1536 spins  m, 2880 spins  C (k_B a spin)  χ (μB/T a spin)  net moment / saturation  wavevector
11.4   0.883         0.872          0.873          1.13            286              0.873                    0 0 0
15.1   0.839         0.828          0.832          0.87            195              0.831                    0 0 0
20     0.789         0.755          0.764          1.01            124              0.764                    0 0 0
24.8   0.716         0.694          0.695          0.88            83.2             0.695                    0 0 0
32.8   0.571         0.530          0.531          1.38            36.6             0.530                    0 0 0
43.6   0.355         0.232          0.173          1.12            0.856            0.088                    0 0.2 0.75
53.9   0.270         0.168          0.126          0.97            0.304            0.057                    0 0.1 0.75
71.5   0.235         0.139          0.105          0.50            0.0936           0.036                    0 0.4 0.5
88.4   0.224         0.130          0.098          0.47            0.0504           0.030                    0 0.2 0.5

Peaks in that Monte Carlo, polymorph S29
spins  peak of m's variance (K)  maximum of smoothed C (K)  its height (k_B a spin)
432    34.5                      40.6                       1.50
1536   36.21                     37.8                       1.61
2880   36.74                     37.8                       1.63
peak of m's variance for 8 sets of couplings drawn from the fit's errors, each cooled through half as many temperatures, 432 spins (K): 37.91, 36.78, 8.84, 36.71, 37.29, 35.4, 37.93, 35.58
their standard deviation (K): 9.93
m at the lowest temperature (2 K), from the smallest cell to the largest: 0.980, 0.979, 0.979
the largest cell's strongest wavevector at the 45 temperatures below the peak: 0 0 0 at 45
its highest m there: 0.979

The lowest order after its own relaxation in r²SCAN+U+D4, polymorph S29
state         atoms  volume (Å³ an atom)  space group  E (eV)        gap (eV)  moments (μB)
lowest order  26     21.327               P1           -41775.40916  1.462     Cr +2.43,+2.43,+2.43,+2.85,+2.43,+2.85



Our DFT code, the lowest of the runs with spin–orbit coupling, polymorph S29. Fully relativistic potentials give this energy a zero of its own.
r²SCAN+U gives a shell that isn't half full too little orbital moment, in an f shell by several times, so its orbital and total moments here are unreliable
Magnetization: |M| = 17.9952 μB,  M = (-3.7322, -17.5866, -0.7812) μB
E sigma→0 (E₀):  -41761.239640 eV
--- Hubbard shell moments (per corrected site; Tr N in electrons; μ in μ_B) ---
  shell 0 (Cr): Tr N=4.3404  μ_S=(-0.6249, -2.9438, -0.1307)  μ_L=(+0.0048, +0.0232, +0.0018)  μ=(-0.6201, -2.9205, -0.1289)
  shell 1 (Cr): Tr N=4.3402  μ_S=(-0.6253, -2.9454, -0.1307)  μ_L=(+0.0054, +0.0233, +0.0015)  μ=(-0.6199, -2.9220, -0.1292)
  shell 2 (Cr): Tr N=4.3219  μ_S=(-0.6253, -2.9474, -0.1310)  μ_L=(+0.0057, +0.0238, +0.0015)  μ=(-0.6196, -2.9236, -0.1296)
  shell 3 (Cr): Tr N=4.3781  μ_S=(-0.6447, -3.0376, -0.1348)  μ_L=(+0.0037, +0.0184, +0.0013)  μ=(-0.6409, -3.0192, -0.1335)
  shell 4 (Cr): Tr N=4.3283  μ_S=(-0.6245, -2.9436, -0.1309)  μ_L=(+0.0057, +0.0236, +0.0017)  μ=(-0.6188, -2.9200, -0.1292)
  (the other shells' lines are left out)

Our DFT code, high-frequency dielectric tensor by linear response in HSE06, polymorph S29, and the hybrid's share of exact exchange
  3.727   -0.050   -0.039
 -0.050    2.996    0.254
 -0.039    0.254    3.628
3 / trace = 3 / 10.352 = 0.29
Our DFT code warned that the k-mesh looks too coarse for this response.

On the structure relaxed in r2SCAN+EpsX+D4, polymorph S29 (26 atoms, P1, 20.78 Å³ an atom). The gaps are between the points of a coarse k-mesh, and so are upper limits
method and order              E (eV)        gap (eV)  net moment (μB)  moments (μB)
r2SCAN+EpsX+D4, lowest order  -41774.02859  4.575     18.0             Cr +2.36,+2.36,+2.36,+2.75,+2.36,+2.75
HSE06+D4, lowest order        -41689.51532  2.774     18.0             Cr +2.34,+2.33,+2.34,+2.73,+2.33,+2.73

The lowest order's own cell after that relaxation, and its moments over 0.3 μB, polymorph S29
a =   5.8463  -0.0009   0.0046  (Å; length 5.846)
b =  -0.4138   6.4825  -0.0131  (Å; length 6.496)
c =  -2.0242  -0.6054  14.2561  (Å; length 14.412)
element  fractional position   moment (μB)
Cr       0.5508 0.0904 0.1048  +2.37
Cr       0.8723 0.7635 0.7726  +2.36
Cr       0.4668 0.8578 0.8731  +2.36
Cr       0.7933 0.5317 0.5472  +2.75
Cr       0.1495 0.1877 0.2064  +2.36
Cr       0.2433 0.4149 0.4331  +2.75

### Limits

An order is the lowest only among the collinear ones that were tried, and on the one state of the open shells that they started from. Any temperature is for classical spins with fitted couplings. For an open f shell that isn't half filled, those leave out the shell's large anisotropy, and the temperature is no prediction.

## Thermal expansion and heat capacity of polymorph S29

The phonons here are calculated in the learned interatomic potential that was used for the structure search.

A harmonic crystal doesn't expand. A real one does because its frequencies change with strain, so that straining it can lower the phonons' free energy at the cost of some elastic energy. Two routes are taken. The first expands to first order about the static structure, which gives every direction. The second finds the least of the free energy over several volumes, which also gives the bulk modulus against temperature, but it keeps the static shape of the cell at each volume. Neither includes the change of frequency that the phonons' own amplitudes bring.

### Polymorph S29

The structure (P1, 26 atoms) was taken from DFT and relaxed again in the learned potential, since phonons need a structure at rest in the forces that are used. Its volume went from 20.695 to 20.690 Å³ per atom, a change of 0.0%, and the furthest that an atom moved within the cell was 0.030 Å. The conventional cell is then a = 5.839, b = 6.504 and c = 14.347 Å, with α = 91.7°, β = 98.2° and γ = 93.5°.

The force constants come from moving each of the 26 atoms of the primitive cell by ±0.02 Å along three axes, in a supercell of 260 atoms whose shortest repeat is 18.3 Å. On a mesh of 12×10×4 wave vectors, which avoids Γ, the frequencies reach 19.55 THz and average 6.92 THz. The lowest is 0.15 THz, so none is imaginary.

The mesh's modes are spread as follows, per atom of the crystal. Each mode is divided among the elements by their shares of its kinetic energy.

| Frequency (THz) | All | O | Na | Cl | Cr |
| --- | --- | --- | --- | --- | --- |
| 0.00 to 0.65 | 0.0069 | 0.0002 | 0.0003 | 0.0041 | 0.0022 |
| 0.65 to 1.30 | 0.0415 | 0.0012 | 0.0018 | 0.0255 | 0.0130 |
| 1.30 to 1.96 | 0.1178 | 0.0031 | 0.0085 | 0.0738 | 0.0324 |
| 1.96 to 2.61 | 0.1580 | 0.0030 | 0.0505 | 0.0747 | 0.0298 |
| 2.61 to 3.26 | 0.1417 | 0.0024 | 0.0354 | 0.0776 | 0.0263 |
| 3.26 to 3.91 | 0.2412 | 0.0037 | 0.0401 | 0.1710 | 0.0264 |
| 3.91 to 4.56 | 0.2740 | 0.0046 | 0.0202 | 0.2117 | 0.0376 |
| 4.56 to 5.21 | 0.1700 | 0.0054 | 0.0084 | 0.1253 | 0.0309 |
| 5.21 to 5.87 | 0.1633 | 0.0030 | 0.0074 | 0.1127 | 0.0402 |
| 5.87 to 6.52 | 0.1468 | 0.0033 | 0.0243 | 0.0784 | 0.0408 |
| 6.52 to 7.17 | 0.1542 | 0.0047 | 0.0138 | 0.1198 | 0.0159 |
| 7.17 to 7.82 | 0.2587 | 0.0151 | 0.0064 | 0.2193 | 0.0179 |
| 7.82 to 8.47 | 0.2798 | 0.0358 | 0.0050 | 0.2230 | 0.0161 |
| 8.47 to 9.12 | 0.1330 | 0.0016 | 0.0005 | 0.0912 | 0.0398 |
| 9.12 to 9.78 | 0.1832 | 0.0062 | 0.0042 | 0.0964 | 0.0764 |
| 9.78 to 10.43 | 0.1380 | 0.0068 | 0.0025 | 0.0553 | 0.0733 |
| 10.43 to 11.08 | 0.1175 | 0.0034 | 0.0005 | 0.0436 | 0.0700 |
| 11.08 to 11.73 | 0.1125 | 0.0028 | 0.0005 | 0.0388 | 0.0704 |
| 11.73 to 12.38 | 0.0082 | 0.0001 | 0.0000 | 0.0030 | 0.0050 |
| 17.60 to 18.25 | 0.0769 | 0.0600 | 0.0005 | 0.0003 | 0.0161 |
| 18.25 to 18.90 | 0.0237 | 0.0201 | 0.0000 | 0.0002 | 0.0034 |
| 18.90 to 19.55 | 0.0532 | 0.0445 | 0.0001 | 0.0004 | 0.0082 |

#### Heat capacity and entropy

With x = hν/kT, a mode adds k·x²eˣ/(eˣ − 1)² to the heat capacity, k[x/(eˣ − 1) − ln(1 − e⁻ˣ)] to the entropy, and hν/2 + kT ln(1 − e⁻ˣ) to the free energy. These are averaged over the mesh, and given per atom. The mean square frequency is 62.82 THz², which corresponds to a Debye temperature of (h/k)·√(5⟨ν²⟩/3) = 491 K.

| T (K) | Free energy (meV) | Energy (meV) | Entropy (k) | Cv (k) | Cv (J/(g K)) |
| --- | --- | --- | --- | --- | --- |
| 0 | 42.93 | 42.93 | 0.0000 | 0.0000 | 0.0000 |
| 30 | 42.85 | 43.12 | 0.1034 | 0.2412 | 0.0545 |
| 40 | 42.72 | 43.40 | 0.1963 | 0.4165 | 0.0941 |
| 50 | 42.51 | 43.84 | 0.3094 | 0.6052 | 0.1367 |
| 75 | 41.49 | 45.66 | 0.6444 | 1.0730 | 0.2423 |
| 100 | 39.71 | 48.42 | 1.0103 | 1.4759 | 0.3333 |
| 125 | 37.14 | 51.95 | 1.3752 | 1.7915 | 0.4046 |
| 150 | 33.80 | 56.08 | 1.7239 | 2.0307 | 0.4586 |
| 200 | 24.97 | 65.58 | 2.3559 | 2.3493 | 0.5306 |
| 250 | 13.62 | 76.14 | 2.9023 | 2.5398 | 0.5736 |
| 300 | 0.07 | 87.36 | 3.3768 | 2.6601 | 0.6008 |
| 350 | −15.40 | 99.01 | 3.7932 | 2.7400 | 0.6188 |
| 400 | −32.55 | 110.94 | 4.1629 | 2.7954 | 0.6313 |
| 450 | −51.22 | 123.08 | 4.4946 | 2.8351 | 0.6403 |
| 500 | −71.24 | 135.36 | 4.7949 | 2.8645 | 0.6470 |
| 600 | −114.89 | 160.23 | 5.3210 | 2.9041 | 0.6559 |
| 700 | −162.73 | 185.37 | 5.7706 | 2.9287 | 0.6614 |
| 800 | −214.18 | 210.68 | 6.1628 | 2.9450 | 0.6651 |
| 900 | −268.81 | 236.11 | 6.5104 | 2.9563 | 0.6677 |
| 1000 | −326.28 | 261.62 | 6.8223 | 2.9644 | 0.6695 |

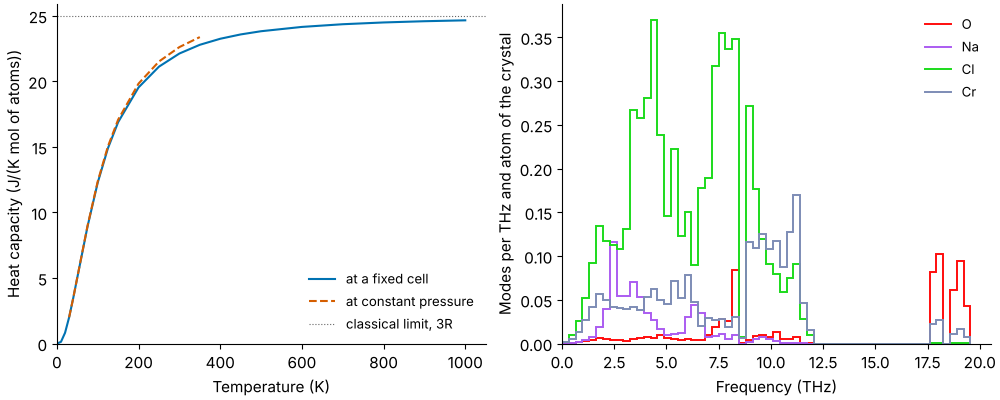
The lattice's heat capacity in S29 (left), and the density of the phonons from which it comes, divided among the elements by their shares of each mode's kinetic energy (right). The curve at constant pressure ends before the strain from warming passes 1.7% in the mean or 3% in one direction.

#### Stiffness

The cell was strained by ±0.6% in each of the six Voigt directions, with shears as engineering strains, and its atoms were relaxed each time. x, y and z are the Cartesian axes in which the conventional cell's unit vectors are a = (1.000, 0.001, 0.000), b = (−0.063, 0.998, 0.001), c = (−0.142, −0.039, 0.989). Stresses are in GPa, and positive in tension.

| Strain | xx | yy | zz | yz | xz | xy | Energy (meV/atom) | Largest shift (Å) |
| --- | --- | --- | --- | --- | --- | --- | --- | --- |
| +xx | 0.498 | 0.083 | 0.130 | 0.032 | −0.011 | −0.006 | 0.196 | 0.008 |
| −xx | −0.514 | −0.088 | −0.137 | −0.033 | 0.011 | 0.007 | 0.201 | 0.008 |
| +yy | 0.082 | 0.180 | 0.106 | −0.007 | 0.003 | 0.001 | 0.073 | 0.013 |
| −yy | −0.088 | −0.194 | −0.111 | 0.009 | −0.004 | 0.000 | 0.075 | 0.012 |
| +zz | 0.131 | 0.105 | 0.358 | 0.109 | −0.016 | 0.005 | 0.142 | 0.014 |
| −zz | −0.136 | −0.111 | −0.373 | −0.113 | 0.016 | −0.007 | 0.147 | 0.014 |
| +yz | 0.032 | −0.009 | 0.109 | 0.075 | 0.006 | −0.007 | 0.032 | 0.010 |
| −yz | −0.034 | 0.007 | −0.113 | −0.075 | −0.006 | 0.006 | 0.032 | 0.010 |
| +xz | −0.013 | 0.002 | −0.017 | 0.005 | 0.151 | 0.047 | 0.061 | 0.006 |
| −xz | 0.010 | −0.004 | 0.015 | −0.006 | −0.151 | −0.046 | 0.061 | 0.006 |
| +xy | −0.008 | −0.002 | 0.004 | −0.007 | 0.046 | 0.064 | 0.028 | 0.009 |
| −xy | 0.005 | −0.002 | −0.007 | 0.007 | −0.047 | −0.063 | 0.025 | 0.009 |

Each column of the stiffness is the difference between two such stresses over 0.012. So C₁₁ = (0.498 − (−0.514))/0.012 = 84.3 GPa. Making the matrix symmetric and giving it the relaxed structure's symmetry changes no entry by more than 0.1 GPa.

| C (GPa) | xx | yy | zz | yz | xz | xy |
| --- | --- | --- | --- | --- | --- | --- |
| xx | 84.3 | 14.2 | 22.2 | 5.4 | −1.9 | −1.1 |
| yy | 14.2 | 31.2 | 18.0 | −1.3 | 0.6 | 0.0 |
| zz | 22.2 | 18.0 | 60.9 | 18.5 | −2.6 | 0.9 |
| yz | 5.4 | −1.3 | 18.5 | 12.5 | 0.9 | −1.1 |
| xz | −1.9 | 0.6 | −2.6 | 0.9 | 25.1 | 7.7 |
| xy | −1.1 | 0.0 | 0.9 | −1.1 | 7.7 | 10.6 |

Its least eigenvalue is 3.0 GPa, so it resists every strain. Its inverse is the compliance S, and one over the sum of S's upper left nine entries is the static bulk modulus under even pressure, 24.0 GPa.

#### Grüneisen parameters

The force constants were calculated again in each of the twelve strained cells. A mode with eigenvector e and angular frequency ω then has γᵢ = −⟨e|∂D/∂εᵢ|e⟩/(2ω²) = −∂ln ω/∂εᵢ, where D is the dynamical matrix, and its volume parameter is the mean of γ along x, y and z. The optical modes at Γ are these. Modes within 0.005 THz share their mean. No separate long-range electric term is added to the phonons, so the splitting of longitudinal from transverse optical modes is missing at Γ and rough near it.

| Mode | THz | Mostly | γ xx | γ yy | γ zz | γ volume |
| --- | --- | --- | --- | --- | --- | --- |
| 4 | 1.25 | Cl 62% | 0.93 | 1.65 | 0.39 | 0.99 |
| 5 | 1.30 | Cl 67% | 1.54 | 1.84 | 0.43 | 1.27 |
| 6 | 1.76 | Cl 59% | 2.50 | 0.66 | 1.26 | 1.47 |
| 7 | 1.83 | Cl 55% | 2.11 | 0.85 | 1.28 | 1.41 |
| 8 | 2.43 | Na 74% | 0.01 | 0.62 | 5.49 | 2.04 |
| 9 | 2.53 | Na 76% | 0.27 | 0.30 | 5.74 | 2.10 |
| 10 | 2.93 | Cl 57% | 1.05 | 0.76 | 2.37 | 1.39 |
| 11 | 3.05 | Cl 55% | 0.89 | 0.75 | 1.82 | 1.15 |
| 12 | 3.13 | Cl 62% | 1.07 | 0.97 | 1.93 | 1.32 |
| 13 | 3.21 | Cl 61% | 0.81 | 1.41 | 2.39 | 1.54 |
| 14 | 3.28 | Cl 63% | 1.53 | 1.07 | 2.04 | 1.54 |
| 15 | 3.42 | Cl 81% | 1.13 | 0.18 | 1.96 | 1.09 |
| 16 | 3.51 | Cl 68% | 0.72 | 0.51 | 3.23 | 1.49 |
| 17 | 3.57 | Cl 91% | 0.83 | 0.94 | 1.37 | 1.05 |
| 18 | 3.78 | Cl 75% | 1.57 | 1.16 | 1.43 | 1.39 |
| 19 | 3.88 | Cl 77% | 1.51 | 1.15 | 1.74 | 1.47 |
| 20 | 4.03 | Cl 80% | 1.49 | 1.05 | 1.25 | 1.26 |
| 21 | 4.18 | Cl 82% | 1.40 | 0.70 | 1.24 | 1.11 |
| 22 | 4.23 | Cl 80% | 1.10 | 0.79 | 0.99 | 0.96 |
| 23 | 4.44 | Cl 89% | 1.60 | 0.75 | 0.80 | 1.05 |
| 24 | 4.47 | Cl 82% | 1.59 | 1.09 | 0.99 | 1.22 |
| 25 | 4.60 | Cl 76% | 1.57 | 1.20 | 0.81 | 1.19 |
| 26 | 4.72 | Cl 77% | 1.07 | 0.72 | 0.92 | 0.90 |
| 27 | 4.96 | Cl 90% | 1.55 | 0.97 | 1.38 | 1.30 |
| 28 | 5.07 | Cl 88% | 0.50 | 1.00 | 1.08 | 0.86 |
| 29 | 5.21 | Cl 50% | 0.38 | 0.15 | 0.53 | 0.35 |
| 30 | 5.25 | Cl 65% | 0.47 | 0.38 | 0.94 | 0.59 |
| 31 | 5.29 | Cl 74% | 0.79 | 0.48 | 1.04 | 0.77 |
| 32 | 5.43 | Cl 81% | 0.79 | 0.73 | 0.54 | 0.69 |
| 33 | 5.52 | Cl 62% | 0.58 | 0.77 | 0.38 | 0.58 |
| 34 | 5.72 | Cl 58% | 0.64 | 0.70 | 0.28 | 0.54 |
| 35 | 6.15 | Na 51% | 1.10 | 2.08 | 0.28 | 1.15 |
| 36 | 6.19 | Cl 52% | 0.26 | 0.56 | 0.14 | 0.32 |
| 37 | 6.24 | Cl 43% | 0.56 | 0.99 | 0.15 | 0.57 |
| 38 | 6.32 | Cl 54% | 0.18 | 0.32 | −0.02 | 0.16 |
| 39 | 6.78 | Cl 82% | 1.41 | 1.25 | 0.64 | 1.10 |
| 40 | 6.82 | Cl 92% | 2.00 | 0.96 | 0.82 | 1.26 |
| 41 | 6.93 | Cl 81% | 1.49 | 0.68 | 0.84 | 1.00 |
| 42 | 7.08 | Cl 80% | 1.86 | 0.79 | 1.08 | 1.24 |
| 43 | 7.17 | Cl 82% | 1.08 | 0.37 | 0.51 | 0.66 |
| 44 | 7.25 | Cl 76% | 1.10 | 0.28 | 0.62 | 0.67 |
| 45 | 7.38 | Cl 91% | 0.76 | 0.58 | 1.03 | 0.79 |
| 46 | 7.50 | Cl 98% | 0.94 | 0.29 | 0.59 | 0.61 |
| 47 | 7.57 | Cl 72% | 1.10 | 0.40 | 1.00 | 0.83 |
| 48 | 7.71 | Cl 71% | 0.59 | 0.54 | 0.76 | 0.63 |
| 49 | 7.75 | Cl 88% | 0.76 | 0.53 | 1.05 | 0.78 |
| 50 | 7.89 | Cl 86% | 0.67 | 0.58 | 1.01 | 0.75 |
| 51 | 7.94 | Cl 84% | 0.54 | 0.48 | 0.86 | 0.63 |
| 52 | 8.05 | Cl 97% | 1.26 | 0.28 | 0.60 | 0.71 |
| 53 | 8.22 | Cl 91% | 1.13 | 0.35 | 0.79 | 0.76 |
| 54 | 8.29 | Cl 88% | 1.18 | 0.28 | 0.79 | 0.75 |
| 55 | 8.36 | Cl 58% | 0.85 | 0.64 | 0.66 | 0.72 |
| 56 | 8.45 | Cl 60% | 0.62 | 0.62 | 0.54 | 0.59 |
| 57 | 8.77 | Cl 53% | 1.02 | 0.29 | 0.84 | 0.72 |
| 58 | 8.89 | Cl 54% | 1.03 | 0.31 | 0.83 | 0.72 |
| 59 | 8.94 | Cl 93% | 0.49 | 0.42 | 0.63 | 0.51 |
| 60 | 9.18 | Cl 89% | 0.94 | 0.31 | 0.56 | 0.60 |
| 61 | 9.23 | Cl 56% | 0.65 | 0.51 | 0.76 | 0.64 |
| 62 | 9.42 | Cl 48% | 0.81 | 0.50 | 0.94 | 0.75 |
| 63 | 9.54 | Cr 50% | 0.79 | 0.50 | 0.69 | 0.66 |
| 64 | 9.63 | Cl 49% | 0.85 | 0.37 | 0.67 | 0.63 |
| 65 | 9.74 | Cr 51% | 0.78 | 0.43 | 0.80 | 0.67 |
| 66 | 9.91 | Cr 55% | 0.66 | 0.39 | 0.67 | 0.57 |
| 67 | 10.14 | Cr 56% | 0.78 | 0.49 | 0.58 | 0.61 |
| 68 | 10.44 | Cr 54% | 0.47 | 0.35 | 0.77 | 0.53 |
| 69 | 10.72 | Cr 55% | 0.78 | 0.21 | 0.44 | 0.48 |
| 70 | 10.84 | Cr 60% | 0.62 | 0.22 | 0.53 | 0.46 |
| 71 | 10.87 | Cr 67% | 0.59 | 0.25 | 0.53 | 0.45 |
| 72 | 11.11 | Cr 60% | 0.45 | 0.27 | 0.63 | 0.45 |
| 73 | 11.22 | Cr 58% | 0.50 | 0.31 | 0.62 | 0.48 |
| 74 | 11.53 | Cr 62% | 0.79 | 0.11 | 0.56 | 0.49 |
| 75 | 17.87 | O 78% | 0.92 | 0.47 | 0.41 | 0.60 |
| 76 | 17.92 | O 78% | 0.89 | 0.48 | 0.46 | 0.61 |
| 77 | 18.64 | O 85% | 0.76 | 0.38 | 0.28 | 0.47 |
| 78 | 18.93 | O 84% | 0.72 | 0.39 | 0.28 | 0.46 |

Over the whole mesh, with the branches numbered by frequency at each wave vector:

| Branch | Range (THz) | Mean γ | Its standard deviation | Heat capacity at 300 K (k) | Mostly |
| --- | --- | --- | --- | --- | --- |
| 1 | 0.15 to 1.75 | 1.76 | 0.56 | 0.997 | Cl 64% |
| 2 | 0.32 to 1.92 | 1.50 | 0.72 | 0.996 | Cl 63% |
| 3 | 0.48 to 2.04 | 1.52 | 0.69 | 0.994 | Cl 61% |
| 4 | 1.00 to 2.19 | 1.42 | 0.52 | 0.993 | Cl 59% |
| 5 | 1.25 to 2.29 | 1.26 | 0.45 | 0.992 | Cl 58% |
| 6 | 1.55 to 2.42 | 1.36 | 0.29 | 0.990 | Cl 54% |
| 7 | 1.82 to 2.56 | 1.48 | 0.31 | 0.989 | Cl 50% |
| 8 | 2.15 to 2.71 | 1.68 | 0.31 | 0.987 | Cl 43% |
| 9 | 2.40 to 2.94 | 1.67 | 0.36 | 0.985 | Cl 44% |
| 10 | 2.52 to 3.10 | 1.54 | 0.31 | 0.983 | Cl 48% |
| 11 | 2.64 to 3.22 | 1.35 | 0.25 | 0.982 | Cl 57% |
| 12 | 3.04 to 3.31 | 1.43 | 0.26 | 0.979 | Cl 56% |
| 13 | 3.14 to 3.41 | 1.45 | 0.20 | 0.977 | Cl 57% |
| 14 | 3.26 to 3.55 | 1.26 | 0.16 | 0.976 | Cl 70% |
| 15 | 3.34 to 3.66 | 1.27 | 0.19 | 0.974 | Cl 74% |
| 16 | 3.47 to 3.76 | 1.25 | 0.18 | 0.973 | Cl 77% |
| 17 | 3.55 to 3.84 | 1.30 | 0.17 | 0.972 | Cl 75% |
| 18 | 3.68 to 4.01 | 1.33 | 0.18 | 0.969 | Cl 72% |
| 19 | 3.78 to 4.13 | 1.23 | 0.22 | 0.968 | Cl 72% |
| 20 | 3.86 to 4.19 | 1.15 | 0.21 | 0.966 | Cl 73% |
| 21 | 3.98 to 4.29 | 1.02 | 0.17 | 0.964 | Cl 75% |
| 22 | 4.07 to 4.34 | 1.00 | 0.10 | 0.963 | Cl 78% |
| 23 | 4.18 to 4.45 | 1.01 | 0.11 | 0.961 | Cl 79% |
| 24 | 4.26 to 4.54 | 1.01 | 0.12 | 0.960 | Cl 79% |
| 25 | 4.33 to 4.59 | 1.06 | 0.14 | 0.959 | Cl 80% |
| 26 | 4.43 to 4.77 | 1.02 | 0.13 | 0.957 | Cl 80% |
| 27 | 4.54 to 4.94 | 0.93 | 0.15 | 0.954 | Cl 77% |
| 28 | 4.63 to 5.07 | 0.89 | 0.16 | 0.952 | Cl 75% |
| 29 | 4.71 to 5.20 | 0.90 | 0.20 | 0.950 | Cl 72% |
| 30 | 4.87 to 5.36 | 0.73 | 0.10 | 0.946 | Cl 70% |
| 31 | 5.02 to 5.47 | 0.67 | 0.11 | 0.942 | Cl 71% |
| 32 | 5.11 to 5.57 | 0.59 | 0.10 | 0.940 | Cl 71% |
| 33 | 5.27 to 5.77 | 0.51 | 0.11 | 0.937 | Cl 68% |
| 34 | 5.44 to 6.02 | 0.48 | 0.14 | 0.933 | Cl 61% |
| 35 | 5.57 to 6.24 | 0.46 | 0.18 | 0.929 | Cl 59% |
| 36 | 5.82 to 6.31 | 0.47 | 0.14 | 0.925 | Cl 56% |
| 37 | 6.01 to 6.44 | 0.65 | 0.21 | 0.922 | Cl 55% |
| 38 | 6.28 to 6.52 | 0.68 | 0.20 | 0.918 | Cl 49% |
| 39 | 6.51 to 6.81 | 1.12 | 0.18 | 0.910 | Cl 73% |
| 40 | 6.61 to 6.84 | 1.11 | 0.16 | 0.908 | Cl 78% |
| 41 | 6.86 to 7.00 | 1.16 | 0.07 | 0.904 | Cl 82% |
| 42 | 7.04 to 7.12 | 1.15 | 0.04 | 0.900 | Cl 79% |
| 43 | 7.18 to 7.25 | 0.79 | 0.06 | 0.896 | Cl 87% |
| 44 | 7.26 to 7.41 | 0.78 | 0.08 | 0.892 | Cl 86% |
| 45 | 7.34 to 7.53 | 0.79 | 0.06 | 0.890 | Cl 84% |
| 46 | 7.47 to 7.61 | 0.78 | 0.07 | 0.887 | Cl 85% |
| 47 | 7.50 to 7.69 | 0.75 | 0.05 | 0.885 | Cl 88% |
| 48 | 7.68 to 7.77 | 0.71 | 0.06 | 0.882 | Cl 80% |
| 49 | 7.72 to 7.89 | 0.71 | 0.07 | 0.880 | Cl 84% |
| 50 | 7.83 to 7.99 | 0.69 | 0.05 | 0.877 | Cl 87% |
| 51 | 7.92 to 8.09 | 0.70 | 0.03 | 0.874 | Cl 82% |
| 52 | 8.06 to 8.15 | 0.74 | 0.03 | 0.871 | Cl 93% |
| 53 | 8.17 to 8.27 | 0.68 | 0.04 | 0.868 | Cl 92% |
| 54 | 8.27 to 8.34 | 0.72 | 0.03 | 0.865 | Cl 83% |
| 55 | 8.34 to 8.41 | 0.58 | 0.06 | 0.863 | Cl 63% |
| 56 | 8.40 to 8.47 | 0.49 | 0.05 | 0.861 | Cl 57% |
| 57 | 8.78 to 8.88 | 0.69 | 0.02 | 0.849 | Cl 55% |
| 58 | 8.85 to 8.96 | 0.65 | 0.06 | 0.847 | Cl 62% |
| 59 | 8.89 to 9.03 | 0.60 | 0.04 | 0.845 | Cl 78% |
| 60 | 9.06 to 9.21 | 0.60 | 0.03 | 0.840 | Cl 90% |
| 61 | 9.18 to 9.36 | 0.66 | 0.02 | 0.835 | Cl 53% |
| 62 | 9.31 to 9.45 | 0.65 | 0.06 | 0.831 | Cl 49% |
| 63 | 9.48 to 9.65 | 0.64 | 0.05 | 0.826 | Cr 47% |
| 64 | 9.63 to 9.74 | 0.63 | 0.03 | 0.822 | Cr 47% |
| 65 | 9.72 to 9.95 | 0.63 | 0.02 | 0.817 | Cr 51% |
| 66 | 9.80 to 10.11 | 0.63 | 0.02 | 0.812 | Cr 51% |
| 67 | 10.06 to 10.34 | 0.56 | 0.04 | 0.805 | Cr 55% |
| 68 | 10.24 to 10.51 | 0.52 | 0.02 | 0.799 | Cr 56% |
| 69 | 10.47 to 10.75 | 0.51 | 0.01 | 0.790 | Cr 58% |
| 70 | 10.68 to 10.97 | 0.48 | 0.02 | 0.783 | Cr 61% |
| 71 | 10.85 to 11.13 | 0.46 | 0.01 | 0.778 | Cr 62% |
| 72 | 11.04 to 11.30 | 0.45 | 0.01 | 0.771 | Cr 64% |
| 73 | 11.14 to 11.41 | 0.45 | 0.01 | 0.767 | Cr 62% |
| 74 | 11.34 to 12.00 | 0.48 | 0.02 | 0.758 | Cr 61% |
| 75 | 17.85 to 18.04 | 0.61 | 0.00 | 0.526 | O 78% |
| 76 | 17.90 to 18.10 | 0.61 | 0.00 | 0.524 | O 78% |
| 77 | 18.63 to 19.26 | 0.46 | 0.01 | 0.492 | O 84% |
| 78 | 18.88 to 19.55 | 0.45 | 0.01 | 0.482 | O 84% |

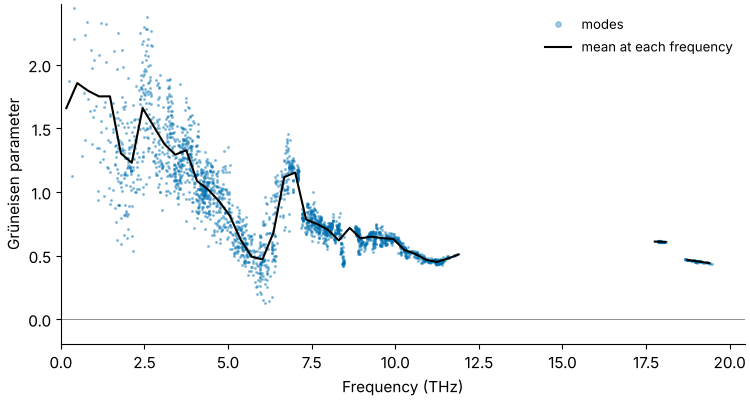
The volume Grüneisen parameters of 2,500 modes of S29 picked at random from the mesh, of which 18 lie outside the plot. A positive one softens as the crystal swells. Modes with a negative one hold 0.0% of the heat capacity at 300 K.

#### Expansion to first order

Warming at a fixed cell builds up a thermal pressure, positive in compression, whose slope with temperature is Σ c·γᵢ/V over the modes, where c is a mode's heat capacity. Letting the cell yield turns that into α = S·Σ c·γ/V. At 300 K, Cv = 2.6601 k per atom and V = 20.690 Å³ per atom, so Cv/V = 1.7751 MPa/K.

| Direction | γ, weighted by heat capacity | Thermal pressure's slope (MPa/K) | α (10⁻⁶/K) |
| --- | --- | --- | --- |
| xx | 0.953 | 1.691 | 11.19 |
| yy | 0.723 | 1.283 | −2.36 |
| zz | 1.073 | 1.905 | 58.65 |
| yz | 0.023 | 0.041 | −94.98 |
| xz | 0.073 | 0.130 | 28.92 |
| xy | −0.050 | −0.089 | −43.27 |

The first three add up to a volume coefficient of 67.5×10⁻⁶/K, and the shears are engineering strains. The tensor's principal values are −32.1, 8.2, 91.3×10⁻⁶/K. Zero-point motion alone swells the static cell by 0.85% in volume. The heat capacity at constant pressure adds T·V·α·C·α, which is 0.0590 k per atom at 300 K.

| T (K) | γ = αBV/Cv | α along a (10⁻⁶/K) | along b | along c | α volume | Volume over the static one (%) | Cp (J/(K mol of atoms)) |
| --- | --- | --- | --- | --- | --- | --- | --- |
| 30 | 1.892 | 0.47 | −1.92 | 14.56 | 12.69 | 0.861 | 2.008 |
| 40 | 1.722 | 1.08 | −4.62 | 24.13 | 19.95 | 0.878 | 3.471 |
| 50 | 1.573 | 1.86 | −6.32 | 31.74 | 26.48 | 0.901 | 5.050 |
| 75 | 1.310 | 3.95 | −7.04 | 43.14 | 39.10 | 0.984 | 8.973 |
| 100 | 1.161 | 5.80 | −5.84 | 48.71 | 47.68 | 1.093 | 12.365 |
| 125 | 1.075 | 7.24 | −4.46 | 51.79 | 53.58 | 1.220 | 15.037 |
| 150 | 1.022 | 8.32 | −3.29 | 53.65 | 57.71 | 1.359 | 17.075 |
| 200 | 0.962 | 9.75 | −1.57 | 55.61 | 62.85 | 1.662 | 19.825 |
| 250 | 0.930 | 10.60 | −0.47 | 56.52 | 65.73 | 1.984 | 21.509 |
| 300 | 0.912 | 11.14 | 0.28 | 56.98 | 67.49 | 2.318 | 22.608 |
| 350 | 0.900 | 11.50 | 0.79 | 57.24 | 68.62 | 2.658 | 23.370 |

Under 30 K the mesh is too coarse for the few modes that count. By 400 K the strain from warming has passed 1.7% in the mean or 3% in one direction, and a theory of first order gives no value.

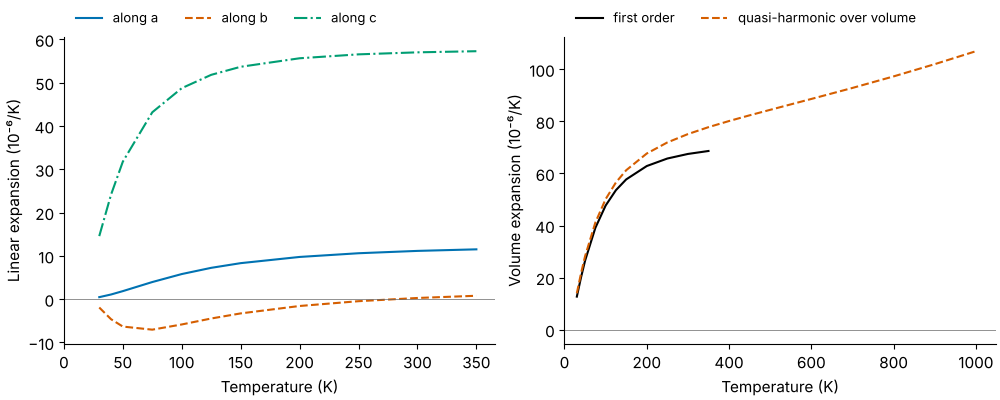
The coefficients of thermal expansion of S29, along the conventional cell's axes to first order (left) and of its volume (right). The first-order curves end before the strain from warming passes 1.7% in the mean or 3% in one direction. The quasi-harmonic curve ends where its least free energy leaves the volumes in the fit, or at 1,000 K.

#### The quasi-harmonic approximation over volume

At each of these volumes the cell's shape and the atoms were relaxed in the static potential, and the phonons were calculated again. Energies are in meV per atom, the static one being measured from the static minimum.

| Change (%) | Volume (Å³/atom) | Static energy | Static pressure (GPa) | Lowest mode (THz) | Mean (THz) | Phonons' free energy at 0 K | 300 K | 600 K | 900 K | In the fit |
| --- | --- | --- | --- | --- | --- | --- | --- | --- | --- | --- |
| −3.5 | 19.966 | 2.12 | 0.987 | 0.14 | 7.082 | 43.93 | 2.69 | −109.92 | −261.44 | yes |
| −2.0 | 20.276 | 0.66 | 0.528 | 0.14 | 7.009 | 43.48 | 1.53 | −112.11 | −264.68 | yes |
| −1.0 | 20.483 | 0.16 | 0.253 | 0.15 | 6.964 | 43.20 | 0.80 | −113.50 | −266.75 | yes |
| 0.0 | 20.690 | 0.00 | 0.000 | 0.15 | 6.920 | 42.93 | 0.07 | −114.89 | −268.81 | yes |
| 1.0 | 20.897 | 0.15 | −0.229 | 0.15 | 6.879 | 42.67 | −0.64 | −116.23 | −270.81 | yes |
| 2.0 | 21.103 | 0.58 | −0.436 | 0.15 | 6.841 | 42.44 | −1.32 | −117.52 | −272.73 | yes |
| 3.5 | 21.414 | 1.70 | −0.711 | 0.15 | 6.787 | 42.10 | −2.31 | −119.43 | −275.57 | yes |
| 5.0 | 21.724 | 3.31 | −0.944 | 0.14 | 6.737 | 41.79 | −3.28 | −121.29 | −278.33 | yes |
| 7.0 | 22.138 | 6.08 | −1.196 | 0.14 | 6.680 | 41.44 | −4.50 | −123.64 | −281.83 | yes |
| 9.5 | 22.655 | 10.34 | −1.423 | 0.12 | 6.618 | 41.06 | −5.97 | −126.50 | −286.10 | yes |

The static energy is fitted by a third-order Birch–Murnaghan curve, which gives the calculated pressures within 0.02 GPa, and the phonons' free energy by a parabola, which misses it at 300 K by at most 0.018 meV per atom. Their sum F is least at the equilibrium volume. There B = V·∂²F/∂V², α = (∂s/∂V)/B with s the entropy, and Cp = Cv + T·V·B·α².

| T (K) | Volume (Å³/atom) | B (GPa) | α volume (10⁻⁶/K) | The same to first order | Cp (J/(K mol of atoms)) |
| --- | --- | --- | --- | --- | --- |
| 0 | 20.8619 | 23.4 | 0.0 | 0.0 | 0.000 |
| 50 | 20.8740 | 23.1 | 28.2 | 26.5 | 5.124 |
| 75 | 20.8921 | 22.9 | 41.1 | 39.1 | 9.045 |
| 100 | 20.9163 | 22.7 | 50.1 | 47.7 | 12.431 |
| 125 | 20.9439 | 22.4 | 56.5 | 53.6 | 15.094 |
| 150 | 20.9748 | 22.2 | 61.2 | 57.7 | 17.122 |
| 200 | 21.0434 | 21.6 | 67.7 | 62.8 | 19.855 |
| 250 | 21.1167 | 21.1 | 71.9 | 65.7 | 21.526 |
| 300 | 21.1947 | 20.5 | 75.1 | 67.5 | 22.616 |
| 350 | 21.2761 | 20.0 | 77.8 | 68.6 | 23.373 |
| 400 | 21.3601 | 19.4 | 80.1 | none | 23.928 |
| 450 | 21.4469 | 18.9 | 82.3 | none | 24.356 |
| 500 | 21.5363 | 18.3 | 84.4 | none | 24.700 |
| 600 | 21.7239 | 17.2 | 88.6 | none | 25.238 |
| 700 | 21.9216 | 16.1 | 92.8 | none | 25.663 |
| 800 | 22.1307 | 15.1 | 97.3 | none | 26.032 |
| 900 | 22.3526 | 14.1 | 102.0 | none | 26.372 |
| 1000 | 22.5873 | 13.1 | 106.9 | none | 26.697 |

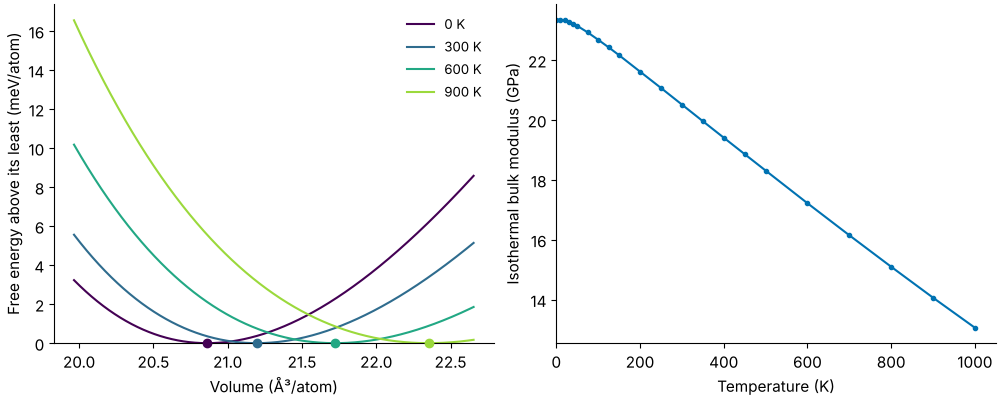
The fitted quasi-harmonic free energy of S29 against volume, each curve measured from its own lowest value, with a dot on each minimum that lies inside the range (left). The bulk modulus is the curvature at the minimum (right).

#### Error bars

The first-order calculation was repeated with a supercell of 130 atoms, a mesh of 8×8×4 and strains of ±1.0%. Its lowest mode is 0.06i THz. At 300 K the two runs give the following.

| Run | α along a (10⁻⁶/K) | along b | along c | α volume | γ = αBV/Cv | Static B (GPa) | Cp (J/(K mol of atoms)) | Entropy (J/(K mol of atoms)) |
| --- | --- | --- | --- | --- | --- | --- | --- | --- |
| Main | 11.14 | 0.28 | 56.98 | 67.49 | 0.91 | 23.99 | 22.61 | 28.08 |
| Repeated | 10.98 | 0.48 | 56.21 | 66.81 | 0.91 | 24.05 | 22.60 | 28.07 |

The fit over volume was repeated without an outer volume.

| Fit | B (GPa) | α volume (10⁻⁶/K) |
| --- | --- | --- |
| All volumes | 20.51 | 75.12 |
| Without the smallest | 20.52 | 74.93 |
| Without the largest | 20.69 | 74.24 |

| Value | Source | Arithmetic | Change |
| --- | --- | --- | --- |
| Volume expansion, first order (10⁻⁶/K) | supercell, mesh and strain | 66.81 − 67.49 | −0.68 |
| Volume expansion, first order (10⁻⁶/K) | the two theories | 75.12 − 67.49 | 7.63 |
| Volume expansion, quasi-harmonic over volume (10⁻⁶/K) | the two theories | 67.49 − 75.12 | −7.63 |
| Volume expansion, quasi-harmonic over volume (10⁻⁶/K) | the fit's range | 74.24 − 75.12 | −0.88 |
| Grüneisen parameter, αBV/Cv | supercell, mesh and strain | 0.91 − 0.91 | 0.00 |
| Grüneisen parameter, αBV/Cv | the two theories | 7.63 × 0.0135, which is BV/Cv in 10⁶ K | 0.10 |
| Cp (J/(K mol of atoms)) | supercell, mesh and strain | 22.60 − 22.61 | −0.01 |
| Cp (J/(K mol of atoms)) | the expansion's bar | 2 × 7.66/131.60 × 0.49, which is Cp − Cv; 131.60 is the sum of the principal expansions without their signs | 0.06 |
| Vibrational entropy (J/(K mol of atoms)) | supercell, mesh and strain | 28.07 − 28.08 | −0.01 |
| Static bulk modulus (GPa) | supercell, mesh and strain | 24.05 − 23.99 | 0.06 |
| Bulk modulus, quasi-harmonic over volume (GPa) | the fit's range | 20.69 − 20.51 | 0.18 |

A value's bar is the root of the sum of the squares of its changes, and at least one in the last place that is printed.

### The polymorph's values

| At 300 K | Value | Error bar | The bar covers |
| --- | --- | --- | --- |
| Volume expansion, first order (10⁻⁶/K) | 67.5 | ±7.7 | supercell, mesh and strain; the two theories |
| Volume expansion, quasi-harmonic over volume (10⁻⁶/K) | 75.1 | ±7.7 | the two theories; the fit's range |
| Grüneisen parameter, αBV/Cv | 0.91 | ±0.10 | supercell, mesh and strain; the two theories |
| Cp (J/(K mol of atoms)) | 22.61 | ±0.06 | supercell, mesh and strain; the expansion's bar |
| Vibrational entropy (J/(K mol of atoms)) | 28.08 | ±0.01 | supercell, mesh and strain |
| Static bulk modulus (GPa) | 24.0 | ±0.1 | supercell, mesh and strain |
| Bulk modulus, quasi-harmonic over volume (GPa) | 20.5 | ±0.2 | the fit's range |
| Cp (J/(g K)) | 0.614 | ±0.002 | supercell, mesh and strain; the expansion's bar |
| Debye temperature of the hot limit, from the mean square frequency (K) | 491 | not calculated | nothing |

The linear expansion of S29 at 300 K, to first order and in 10⁻⁶/K, is:

| Run | Along a | Along b | Along c | Least principal value | Middle | Greatest |
| --- | --- | --- | --- | --- | --- | --- |
| Main | 11.1 | 0.3 | 57.0 | −32.1 | 8.2 | 91.3 |
| Repeated with other settings | 11.0 | 0.5 | 56.2 | −30.7 | 8.1 | 89.4 |

As a test, six supercells were drawn from the harmonic phonons' own distribution of displacements, with zero-point motion. This is the rms force that the harmonic constants miss in them, as a share of the whole, at the first of 100, 300 and 600 K where it passes 40%. A large share need not shift an element's mean frequency much.

| T (K) | All atoms of S29 | O | Na | Cl | Cr |
| --- | --- | --- | --- | --- | --- |
| 600 | 32% | 24% | 60% | 32% | 29% |

No bar covers anharmonicity beyond the quasi-harmonic level or the functional's error. The potential has no spins, so magnetic order, its heat capacity and its coupling to the lattice are left out. For Na in S29 60% of the rms force isn't harmonic at 600 K, so that element's motion is rough from there. No separate long-range electric term is added to the phonons, so the splitting of longitudinal from transverse optical modes is missing at Γ and rough near it. Values above room temperature assume that the phase survives.

## Thermal conductivity of the lattice of polymorph S29

The phonons here are calculated in the learned interatomic potential that was used for the structure search.

Phonons carry heat in two ways. Each mode travels as a particle until it is scattered, which gives κ = Σ c·v·v·τ/V from its heat capacity c, group velocity v and lifetime τ. Where branches lie closer together than their widths, heat also passes between them like a wave. That second part, the coherence, comes from the terms of the Green–Kubo formula that join two different branches at one wave vector, each weighted by a Lorentzian of their difference in frequency with the sum of their widths. It is negligible in simple crystals, but its share grows with temperature, and it can dominate in large or soft cells. Both need the modes' widths, and so the cubic part of the energy.

### Polymorph S29

The structure (26 atoms in the primitive cell) is at rest in the potential, and its harmonic constants come from a supercell of 260 atoms.

#### How anharmonic it is

Six supercells were drawn at each temperature from the harmonic phonons' own distribution of displacements, with zero-point motion and without modes under 0.3 THz. The measure is the rms of the force that the harmonic constants miss, over the rms of the whole force. Perturbation theory is taken here to be rough where that passes 0.4.

| T (K) | All atoms | O | Na | Cl | Cr |
| --- | --- | --- | --- | --- | --- |
| 100 | 0.170 | 0.173 | 0.263 | 0.169 | 0.164 |
| 300 | 0.221 | 0.179 | 0.397 | 0.231 | 0.212 |
| 600 | 0.321 | 0.244 | 0.595 | 0.325 | 0.294 |

#### Third-order force constants

Each atom of the primitive cell was moved by ±0.03 Å along each axis, together with each atom within 6.17 Å of it, in a supercell of 130 atoms. That took 47,448 supercells. From the force F on a third atom, Φ = −[F(+,+) − F(+,−) − F(−,+) + F(−,−)]/(4h²), where h is the step. The constants were kept for the 34,412 ordered sets of three atoms, the first in the primitive cell, that all lie within that range of one another. They should not depend on the order of the three, and averaging over the orders changed them by 0.97%. They should also sum to zero over any one atom, since moving the whole crystal costs nothing. The cut-off breaks that rule slightly, and restoring it changed them by 0.56%.

#### Widths

A mode decays into two others, or merges with one, at a rate given by the golden rule, and its width is that rate over 2π. The sum runs over a mesh of 216 wave vectors, of which 109 are distinct, with tetrahedra for the conservation of energy. Natural isotopes add a width that doesn't depend on temperature. Widths here are full widths in THz, and a lifetime is τ = 1/(2π × width). These are the optical modes at Γ. The rule fails for a mode that is wider than its frequency, and overstates the isotopes' width in a flat branch. No separate long-range electric term is added to the phonons, so the splitting of longitudinal from transverse optical modes is missing at Γ and rough near it.

| Mode | THz | Width at 100 K | 300 K | 600 K | From isotopes | Lifetime at 300 K (ps) |
| --- | --- | --- | --- | --- | --- | --- |
| 4 | 1.25 | 0.0047 | 0.0186 | 0.0385 | 0.0000 | 8.53 |
| 5 | 1.30 | 0.0063 | 0.0242 | 0.0500 | 0.0001 | 6.55 |
| 6 | 1.76 | 0.0070 | 0.0262 | 0.0538 | 0.0001 | 6.03 |
| 7 | 1.83 | 0.0086 | 0.0321 | 0.0658 | 0.0001 | 4.95 |
| 8 | 2.43 | 0.0383 | 0.1347 | 0.2743 | 0.0001 | 1.18 |
| 9 | 2.53 | 0.0391 | 0.1379 | 0.2808 | 0.0001 | 1.15 |
| 10 | 2.93 | 0.0220 | 0.0805 | 0.1648 | 0.0004 | 1.97 |
| 11 | 3.05 | 0.0166 | 0.0610 | 0.1249 | 0.0002 | 2.60 |
| 12 | 3.13 | 0.0184 | 0.0674 | 0.1380 | 0.0004 | 2.35 |
| 13 | 3.21 | 0.0165 | 0.0608 | 0.1248 | 0.0011 | 2.57 |
| 14 | 3.28 | 0.0328 | 0.1131 | 0.2301 | 0.0022 | 1.38 |
| 15 | 3.42 | 0.0266 | 0.0961 | 0.1967 | 0.0029 | 1.61 |
| 16 | 3.51 | 0.0433 | 0.1483 | 0.3018 | 0.0033 | 1.05 |
| 17 | 3.57 | 0.0177 | 0.0668 | 0.1374 | 0.0064 | 2.17 |
| 18 | 3.78 | 0.0283 | 0.1013 | 0.2072 | 0.0048 | 1.50 |
| 19 | 3.88 | 0.0392 | 0.1378 | 0.2811 | 0.0028 | 1.13 |
| 20 | 4.03 | 0.0272 | 0.0949 | 0.1937 | 0.0029 | 1.63 |
| 21 | 4.18 | 0.0264 | 0.0884 | 0.1795 | 0.0057 | 1.69 |
| 22 | 4.23 | 0.0142 | 0.0507 | 0.1039 | 0.0066 | 2.77 |
| 23 | 4.44 | 0.0188 | 0.0641 | 0.1305 | 0.0061 | 2.27 |
| 24 | 4.47 | 0.0247 | 0.0833 | 0.1693 | 0.0068 | 1.77 |
| 25 | 4.60 | 0.0311 | 0.1032 | 0.2094 | 0.0029 | 1.50 |
| 26 | 4.72 | 0.0259 | 0.0828 | 0.1673 | 0.0054 | 1.80 |
| 27 | 4.96 | 0.0392 | 0.1218 | 0.2454 | 0.0050 | 1.25 |
| 28 | 5.07 | 0.0327 | 0.1003 | 0.2018 | 0.0019 | 1.56 |
| 29 | 5.21 | 0.0163 | 0.0519 | 0.1049 | 0.0012 | 3.00 |
| 30 | 5.25 | 0.0324 | 0.0986 | 0.1982 | 0.0021 | 1.58 |
| 31 | 5.29 | 0.0210 | 0.0668 | 0.1350 | 0.0036 | 2.26 |
| 32 | 5.43 | 0.0171 | 0.0560 | 0.1135 | 0.0055 | 2.59 |
| 33 | 5.52 | 0.0376 | 0.1140 | 0.2290 | 0.0029 | 1.36 |
| 34 | 5.72 | 0.0304 | 0.0951 | 0.1917 | 0.0008 | 1.66 |
| 35 | 6.15 | 0.0640 | 0.1883 | 0.3772 | 0.0016 | 0.838 |
| 36 | 6.19 | 0.0353 | 0.1025 | 0.2048 | 0.0027 | 1.51 |
| 37 | 6.24 | 0.0511 | 0.1493 | 0.2987 | 0.0012 | 1.06 |
| 38 | 6.32 | 0.0265 | 0.0768 | 0.1535 | 0.0029 | 2.00 |
| 39 | 6.78 | 0.0420 | 0.1234 | 0.2471 | 0.0446 | 0.948 |
| 40 | 6.82 | 0.0368 | 0.1116 | 0.2245 | 0.0733 | 0.861 |
| 41 | 6.93 | 0.0295 | 0.0922 | 0.1862 | 0.0305 | 1.30 |
| 42 | 7.08 | 0.0375 | 0.1127 | 0.2271 | 0.0542 | 0.954 |
| 43 | 7.17 | 0.0352 | 0.1004 | 0.2010 | 0.0012 | 1.57 |
| 44 | 7.25 | 0.0220 | 0.0680 | 0.1381 | 0.0000 | 2.34 |
| 45 | 7.38 | 0.0358 | 0.1049 | 0.2104 | 0.0378 | 1.12 |
| 46 | 7.50 | 0.0262 | 0.0809 | 0.1631 | 0.0468 | 1.25 |
| 47 | 7.57 | 0.0380 | 0.1090 | 0.2188 | 0.0161 | 1.27 |
| 48 | 7.71 | 0.0470 | 0.1295 | 0.2592 | 0.0430 | 0.923 |
| 49 | 7.75 | 0.0358 | 0.0998 | 0.1991 | 0.0509 | 1.06 |
| 50 | 7.89 | 0.0424 | 0.1151 | 0.2288 | 0.0217 | 1.16 |
| 51 | 7.94 | 0.0456 | 0.1222 | 0.2429 | 0.0132 | 1.18 |
| 52 | 8.05 | 0.0292 | 0.0797 | 0.1584 | 0.0694 | 1.07 |
| 53 | 8.22 | 0.0400 | 0.1090 | 0.2181 | 0.0575 | 0.956 |
| 54 | 8.29 | 0.0426 | 0.1118 | 0.2213 | 0.1062 | 0.730 |
| 55 | 8.36 | 0.0458 | 0.1401 | 0.2906 | 0.0605 | 0.793 |
| 56 | 8.45 | 0.0467 | 0.1284 | 0.2579 | 0.0736 | 0.788 |
| 57 | 8.77 | 0.0282 | 0.0818 | 0.1649 | 0.0000 | 1.95 |
| 58 | 8.89 | 0.0268 | 0.0759 | 0.1524 | 0.0334 | 1.46 |
| 59 | 8.94 | 0.0253 | 0.0652 | 0.1285 | 0.0435 | 1.46 |
| 60 | 9.18 | 0.0321 | 0.0821 | 0.1618 | 0.0450 | 1.25 |
| 61 | 9.23 | 0.0294 | 0.0781 | 0.1559 | 0.0110 | 1.79 |
| 62 | 9.42 | 0.0368 | 0.0974 | 0.1946 | 0.0457 | 1.11 |
| 63 | 9.54 | 0.0471 | 0.1410 | 0.2918 | 0.0145 | 1.02 |
| 64 | 9.63 | 0.0344 | 0.0907 | 0.1809 | 0.0002 | 1.75 |
| 65 | 9.74 | 0.0387 | 0.1006 | 0.2002 | 0.0034 | 1.53 |
| 66 | 9.91 | 0.0355 | 0.0928 | 0.1850 | 0.0137 | 1.49 |
| 67 | 10.14 | 0.0435 | 0.1162 | 0.2340 | 0.0115 | 1.25 |
| 68 | 10.44 | 0.0281 | 0.0680 | 0.1331 | 0.0120 | 1.99 |
| 69 | 10.72 | 0.0332 | 0.0890 | 0.1794 | 0.0038 | 1.72 |
| 70 | 10.84 | 0.0444 | 0.1149 | 0.2295 | 0.0119 | 1.26 |
| 71 | 10.87 | 0.0417 | 0.0982 | 0.1913 | 0.0144 | 1.41 |
| 72 | 11.11 | 0.0435 | 0.1032 | 0.2020 | 0.0049 | 1.47 |
| 73 | 11.22 | 0.0391 | 0.0926 | 0.1810 | 0.0126 | 1.51 |
| 74 | 11.53 | 0.0274 | 0.0667 | 0.1309 | 0.0113 | 2.04 |
| 75 | 17.87 | 0.1211 | 0.1954 | 0.3510 | 0.1161 | 0.511 |
| 76 | 17.92 | 0.0930 | 0.1510 | 0.2716 | 0.1232 | 0.581 |
| 77 | 18.64 | 0.0583 | 0.0917 | 0.1634 | 0.0121 | 1.53 |
| 78 | 18.93 | 0.0552 | 0.0859 | 0.1526 | 0.0336 | 1.33 |

Over the whole mesh at 300 K, with the branches numbered by frequency and the means weighted by heat capacity:

| Branch | Mean THz | Heat capacity (kJ/(m³ K)) | Mean speed (km/s) | Mean width (THz) | Particle conductivity (mW/(m K)) |
| --- | --- | --- | --- | --- | --- |
| 1 | 1.17 | 25.5 | 1.787 | 0.0258 | 248.1 |
| 2 | 1.39 | 25.4 | 1.669 | 0.0253 | 401.8 |
| 3 | 1.58 | 25.4 | 1.578 | 0.0295 | 268.1 |
| 4 | 1.76 | 25.5 | 1.565 | 0.0354 | 178.0 |
| 5 | 1.95 | 25.5 | 1.368 | 0.0397 | 156.4 |
| 6 | 2.13 | 25.4 | 1.198 | 0.0526 | 105.0 |
| 7 | 2.29 | 25.4 | 1.168 | 0.0638 | 82.4 |
| 8 | 2.48 | 25.3 | 0.727 | 0.0878 | 19.4 |
| 9 | 2.65 | 25.3 | 0.930 | 0.0892 | 29.3 |
| 10 | 2.81 | 25.2 | 1.196 | 0.0769 | 52.9 |
| 11 | 2.94 | 25.2 | 1.145 | 0.0662 | 39.3 |
| 12 | 3.19 | 25.1 | 0.647 | 0.0950 | 11.6 |
| 13 | 3.29 | 25.1 | 0.447 | 0.0970 | 5.8 |
| 14 | 3.41 | 25.0 | 0.564 | 0.0766 | 9.1 |
| 15 | 3.51 | 25.0 | 0.554 | 0.0877 | 7.4 |
| 16 | 3.59 | 25.0 | 0.515 | 0.0852 | 6.9 |
| 17 | 3.68 | 24.9 | 0.565 | 0.1017 | 6.5 |
| 18 | 3.82 | 24.9 | 0.507 | 0.1054 | 4.5 |
| 19 | 3.94 | 24.8 | 0.589 | 0.0994 | 7.0 |
| 20 | 4.06 | 24.8 | 0.554 | 0.0894 | 7.1 |
| 21 | 4.15 | 24.7 | 0.640 | 0.0870 | 12.0 |
| 22 | 4.23 | 24.7 | 0.475 | 0.0904 | 4.9 |
| 23 | 4.30 | 24.7 | 0.445 | 0.0881 | 3.9 |
| 24 | 4.38 | 24.6 | 0.437 | 0.0971 | 4.0 |
| 25 | 4.46 | 24.6 | 0.454 | 0.1084 | 4.0 |
| 26 | 4.57 | 24.6 | 0.534 | 0.1012 | 6.1 |
| 27 | 4.69 | 24.5 | 0.629 | 0.1000 | 7.7 |
| 28 | 4.81 | 24.4 | 0.637 | 0.1013 | 7.2 |
| 29 | 4.93 | 24.4 | 0.816 | 0.1056 | 12.3 |
| 30 | 5.12 | 24.3 | 0.995 | 0.0855 | 20.2 |
| 31 | 5.29 | 24.2 | 0.741 | 0.0772 | 11.3 |
| 32 | 5.41 | 24.1 | 0.792 | 0.0733 | 13.8 |
| 33 | 5.54 | 24.0 | 0.674 | 0.0749 | 9.4 |
| 34 | 5.74 | 23.9 | 0.954 | 0.0886 | 15.6 |
| 35 | 5.90 | 23.8 | 0.731 | 0.1011 | 8.7 |
| 36 | 6.05 | 23.8 | 0.560 | 0.1094 | 5.1 |
| 37 | 6.19 | 23.7 | 0.658 | 0.1378 | 5.3 |
| 38 | 6.37 | 23.6 | 0.402 | 0.1535 | 1.7 |
| 39 | 6.69 | 23.3 | 0.386 | 0.1712 | 1.6 |
| 40 | 6.76 | 23.3 | 0.302 | 0.1697 | 0.9 |
| 41 | 6.92 | 23.2 | 0.152 | 0.1500 | 0.2 |
| 42 | 7.08 | 23.1 | 0.113 | 0.1681 | 0.1 |
| 43 | 7.22 | 23.0 | 0.111 | 0.1652 | 0.1 |
| 44 | 7.35 | 22.9 | 0.173 | 0.1223 | 0.4 |
| 45 | 7.43 | 22.8 | 0.248 | 0.1175 | 0.9 |
| 46 | 7.54 | 22.8 | 0.199 | 0.1261 | 0.5 |
| 47 | 7.61 | 22.7 | 0.220 | 0.1275 | 0.6 |
| 48 | 7.72 | 22.6 | 0.135 | 0.1521 | 0.2 |
| 49 | 7.79 | 22.6 | 0.243 | 0.1402 | 0.7 |
| 50 | 7.91 | 22.5 | 0.217 | 0.1259 | 0.5 |
| 51 | 8.02 | 22.4 | 0.209 | 0.1475 | 0.5 |
| 52 | 8.10 | 22.4 | 0.121 | 0.1679 | 0.1 |
| 53 | 8.22 | 22.3 | 0.105 | 0.1790 | 0.1 |
| 54 | 8.30 | 22.2 | 0.094 | 0.2115 | 0.1 |
| 55 | 8.37 | 22.2 | 0.087 | 0.1867 | 0.1 |
| 56 | 8.44 | 22.1 | 0.083 | 0.1668 | 0.1 |
| 57 | 8.83 | 21.8 | 0.140 | 0.1094 | 0.3 |
| 58 | 8.89 | 21.7 | 0.139 | 0.1147 | 0.3 |
| 59 | 8.95 | 21.7 | 0.164 | 0.1116 | 0.3 |
| 60 | 9.13 | 21.5 | 0.148 | 0.1315 | 0.2 |
| 61 | 9.26 | 21.4 | 0.293 | 0.1067 | 1.1 |
| 62 | 9.39 | 21.3 | 0.226 | 0.1212 | 0.6 |
| 63 | 9.57 | 21.2 | 0.246 | 0.1571 | 0.5 |
| 64 | 9.69 | 21.1 | 0.172 | 0.1429 | 0.3 |
| 65 | 9.84 | 21.0 | 0.272 | 0.1238 | 0.8 |
| 66 | 9.97 | 20.9 | 0.337 | 0.1241 | 1.2 |
| 67 | 10.18 | 20.7 | 0.373 | 0.1218 | 1.6 |
| 68 | 10.36 | 20.5 | 0.373 | 0.1060 | 1.8 |
| 69 | 10.63 | 20.3 | 0.396 | 0.0945 | 2.2 |
| 70 | 10.83 | 20.1 | 0.386 | 0.1002 | 1.9 |
| 71 | 11.00 | 20.0 | 0.369 | 0.1084 | 1.8 |
| 72 | 11.19 | 19.8 | 0.379 | 0.1264 | 1.6 |
| 73 | 11.31 | 19.7 | 0.372 | 0.1181 | 1.6 |
| 74 | 11.57 | 19.4 | 0.678 | 0.0913 | 7.1 |
| 75 | 17.92 | 13.5 | 0.186 | 0.3236 | 0.1 |
| 76 | 17.97 | 13.4 | 0.200 | 0.2692 | 0.1 |
| 77 | 18.88 | 12.6 | 0.636 | 0.1053 | 3.4 |
| 78 | 19.16 | 12.4 | 0.687 | 0.0911 | 4.1 |

The heat capacity comes to 1.77 MJ/(m³ K), and the last column to 1.84 W/(m K). The mean mode moves at 0.55 km/s and has a width of 0.11 THz, against a mean spacing between branches of 19.55/78 = 0.25 THz. Weighted by the particle conductivity, the median speed is 2.37 km/s, the median lifetime 6.6 ps and the median mean free path 16 nm.

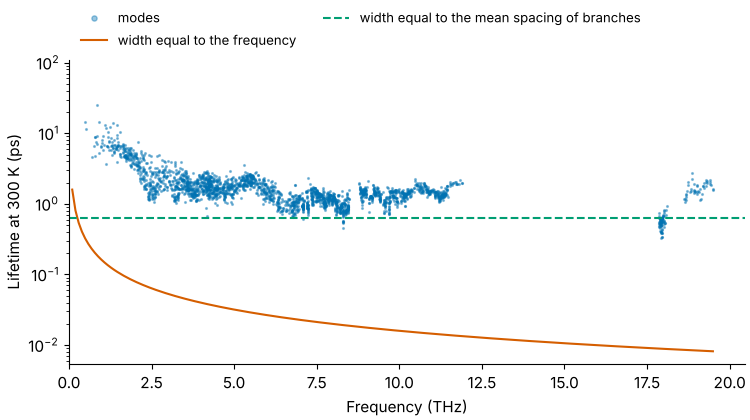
The lifetimes at 300 K of 2,500 modes of S29, picked at random from the mesh's distinct wave vectors. Modes below the dashed line overlap their neighbours, as do some above it where branches crowd. Below the solid line a mode would hardly oscillate, and none of those drawn lies there.

#### The conductivity

Conductivities are in W/(m K). x, y and z are the Cartesian axes in which the conventional cell's unit vectors are a = (1.000, 0.001, 0.000), b = (−0.063, 0.998, 0.001), c = (−0.142, −0.039, 0.989).

| T (K) | xx | yy | zz | yz | xz | xy | Mean as particles | Mean between branches | Mean in total | Width ÷ frequency, capped at 100%, mean by heat capacity |
| --- | --- | --- | --- | --- | --- | --- | --- | --- | --- | --- |
| 50 | 26.066 | 8.398 | 15.415 | 5.453 | 0.684 | 1.376 | 16.596 | 0.030 | 16.626 | 0.3% |
| 100 | 9.881 | 3.036 | 6.114 | 2.170 | 0.196 | 0.432 | 6.225 | 0.119 | 6.344 | 0.6% |
| 150 | 6.271 | 1.896 | 3.947 | 1.393 | 0.096 | 0.244 | 3.849 | 0.190 | 4.038 | 0.9% |
| 200 | 4.716 | 1.418 | 3.005 | 1.054 | 0.057 | 0.168 | 2.808 | 0.238 | 3.046 | 1.2% |
| 300 | 3.289 | 0.985 | 2.141 | 0.742 | 0.022 | 0.101 | 1.840 | 0.298 | 2.138 | 1.7% |
| 400 | 2.607 | 0.783 | 1.731 | 0.593 | 0.007 | 0.070 | 1.375 | 0.332 | 1.707 | 2.3% |
| 500 | 2.202 | 0.666 | 1.489 | 0.504 | −0.002 | 0.052 | 1.099 | 0.354 | 1.452 | 2.8% |
| 600 | 1.933 | 0.590 | 1.329 | 0.445 | −0.007 | 0.040 | 0.916 | 0.368 | 1.284 | 3.4% |
| 750 | 1.662 | 0.516 | 1.168 | 0.384 | −0.012 | 0.028 | 0.733 | 0.383 | 1.115 | 4.3% |
| 900 | 1.481 | 0.468 | 1.059 | 0.342 | −0.015 | 0.021 | 0.611 | 0.392 | 1.003 | 5.1% |

At 300 K the principal values are 0.620, 2.50 and 3.30, and the terms between branches give 14% of the mean. From 300 to 600 K the mean goes as T to the power −0.74, where particles with a classical heat capacity would give −1. The value at 50 K hangs on few modes, and is the least sure.

With the heat capacity C, the mean conductivity gives the diffusivity κ/C, which sets how fast a change of temperature spreads, and the effusivity √(κC), which sets how much heat a surface takes up.

| T (K) | κ (W/(m K)) | C (MJ/(m³ K)) | Diffusivity (mm²/s) | Effusivity (W √s/(m² K)) |
| --- | --- | --- | --- | --- |
| 100 | 6.34 | 0.985 | 6.44 | 2500 |
| 300 | 2.14 | 1.77 | 1.20 | 1950 |
| 600 | 1.28 | 1.94 | 0.663 | 1580 |

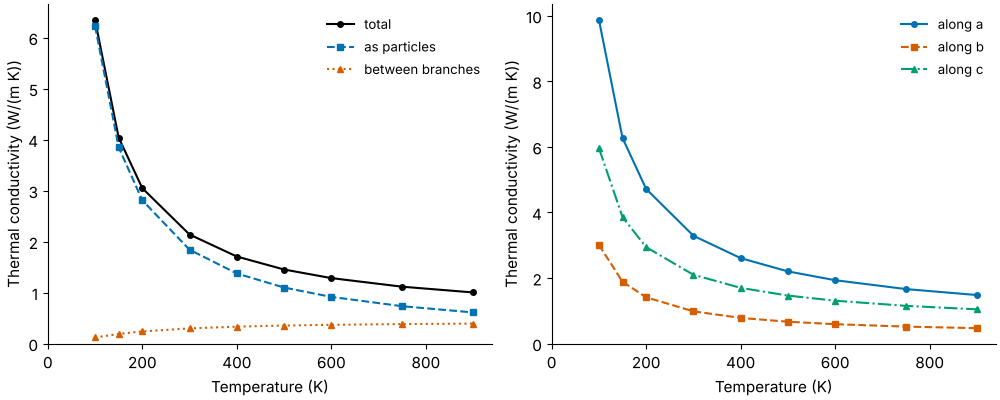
The lattice's thermal conductivity of S29, from the first run (on a mesh, with Lorentzian lines), as the mean over directions with its two parts (left), and in total along the conventional cell's axes (right).

#### Which phonons carry it

| Frequency (THz) | Particle conductivity at 300 K (mW/(m K)) |
| --- | --- |
| 0.00 to 0.98 | 428.8 |
| 0.98 to 1.95 | 827.0 |
| 1.95 to 2.93 | 297.4 |
| 2.93 to 3.91 | 81.1 |
| 3.91 to 4.89 | 64.6 |
| 4.89 to 5.86 | 80.8 |
| 5.86 to 6.84 | 22.8 |
| 6.84 to 7.82 | 3.5 |
| 7.82 to 8.80 | 1.7 |
| 8.80 to 9.77 | 3.8 |
| 9.77 to 10.75 | 7.7 |
| 10.75 to 11.73 | 11.7 |
| 11.73 to 12.71 | 2.0 |
| 12.71 to 13.68 | 0.0 |
| 13.68 to 14.66 | 0.0 |
| 14.66 to 15.64 | 0.0 |
| 15.64 to 16.62 | 0.0 |
| 16.62 to 17.59 | 0.0 |
| 17.59 to 18.57 | 0.2 |
| 18.57 to 19.55 | 7.6 |

| Mean free path up to (nm) | Share of the particle conductivity |
| --- | --- |
| 0.48 | 0.8% |
| 0.96 | 2.8% |
| 1.9 | 7.9% |
| 3.9 | 16.3% |
| 7.7 | 26.6% |
| 15 | 47.3% |
| 31 | 67.5% |
| 62 | 84.5% |
| 124 | 91.4% |

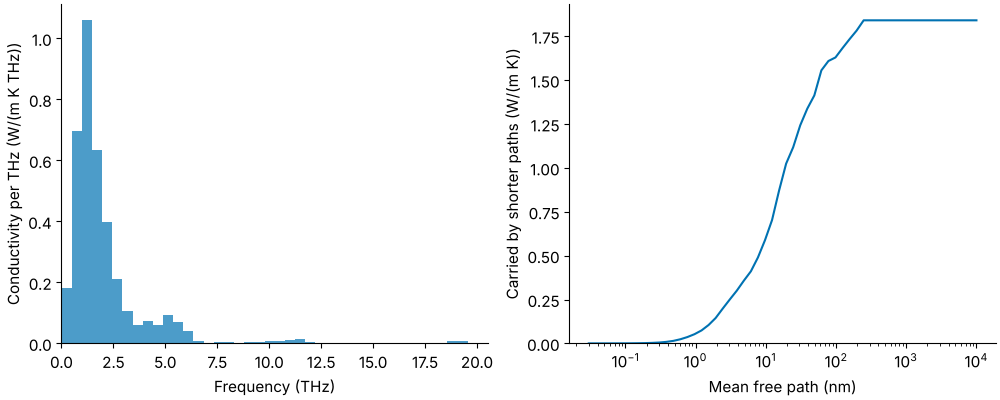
Which phonons of S29 carry the particle part of the conductivity at 300 K, by frequency (left) and accumulated over mean free path (right). Half of it comes from under 1.5 THz, and half from paths shorter than 16 nm.

Walls a distance L apart add a rate of about v/L to each mode. This is the mean conductivity with them, taking the terms between branches as unchanged, beside that of an isotopically pure crystal.

| T (K) | Large crystal | L = 10 nm | L = 30 nm | L = 100 nm | L = 1,000 nm | No isotopes |
| --- | --- | --- | --- | --- | --- | --- |
| 100 | 6.34 | 1.21 | 2.18 | 3.54 | 5.61 | 6.48 |
| 300 | 2.14 | 1.05 | 1.41 | 1.76 | 2.08 | 2.16 |
| 600 | 1.28 | 0.866 | 1.04 | 1.17 | 1.27 | 1.29 |

#### Convergence

At 300 K, as means over directions in W/(m K):

| Run | Wave vectors | Range of the constants (Å) | As particles | Between branches | Total |
| --- | --- | --- | --- | --- | --- |
| Main | 216 | 6.17 | 1.840 | 0.298 | 2.138 |
| Coarser mesh | 108 | 6.17 | 1.548 | 0.326 | 1.874 |
| Coarser mesh and shorter range | 108 | 5.06 | 1.438 | 0.331 | 1.768 |

The runs' differences give an error bar on the mean at 300 K. Where the finer mesh gives more, what a mesh misses is taken to go as its spacing.

| Source | Arithmetic | Change (W/(m K)) |
| --- | --- | --- |
| Mesh, carried on to an endless one | (2.138 − 1.874)/(∛(216/108) − 1) | 1.016 |
| Range of the constants | 1.768 − 1.874 | −0.106 |

The root of the sum of their squares is 1.022 W/(m K).

A finite mesh misses the longest sound waves, and relaxation times treat collisions that keep the crystal momentum as if they resisted the flow. Both tend to make the value too low, and leaving out four-phonon scattering and defects makes it too high.

### The polymorph's values

At 300 K the mean is 2.1 ± 1.0 W/(m K). That bar is the mean's alone, and covers the mesh and the range of the third-order constants, but those constants weren't tested against DFT for S29. It doesn't cover the harmonic supercell's size, four-phonon scattering, the shift of frequencies with temperature or defects, which may matter more.

At 300 K S29 conducts 3.29, 0.984 and 2.10 W/(m K) along its conventional axes a, b and c. Half of its particle part comes from mean free paths under 16 nm, and grains of 30 nm would bring the mean down to 1.41 W/(m K).

In S29 a coarser mesh changes the value at 300 K by −12%, so it isn't converged to better than that. The potential has no spins, so magnetic order, its heat capacity and its coupling to the lattice are left out. For Na in S29 60% of the rms force isn't harmonic at 600 K, so that element's motion is rough from there. No separate long-range electric term is added to the phonons, so the splitting of longitudinal from transverse optical modes is missing at Γ and rough near it. The values are for a perfect crystal, and assume that the phase survives at each temperature.

The mesh misses the longest sound waves, which its part of the bar doesn't cover. In other structures that left the conductivity too low as a rule, most of all when cold.

By direction the mesh's error is larger. At 300 K, the run with sampled wave vectors gives 3.41 ± 0.21, 1.12 ± 0.08 and 2.49 ± 0.16 W/(m K) along a, b and c of S29, against 3.29, 0.984 and 2.10.

## Inelastic neutron scattering of polymorph S29

The phonons here are calculated in the learned interatomic potential that was used for the structure search.

A neutron that creates a phonon loses that phonon's energy, so the scattering at each momentum transfer Q maps the spectrum. For one mode of angular frequency ω and eigenvector e, the strength is |Σ b·exp(−Q·U·Q/2)·(Q·e)/√m|²·(n + 1)·ħ/(2ω). Σ runs over the primitive cell's N atoms, b is the natural element's coherent scattering length in pymatgen's table, U the atom's mean square displacement, m its mass and n the mode's occupation. The dynamical matrix is taken at Q with the atoms' positions in its phases, so e already holds the phase factor through which the atoms interfere. S(Q, E) is the sum of the strengths in an energy bin, averaged over the directions of Q, and divided by N and by the bin's width. Modes under 0.1 THz are left out.

### Polymorph S29

The phonons are the learned potential's, from a supercell of 260 atoms. In each of 40 shells of Q, 0.25 1/Å thick, 100 vectors were drawn at random. The table gives S(Q, E) in thousandths of fm² per meV and atom, averaged over ranges of Q in 1/Å. Empty rows are skipped. Below the optical modes the scattering comes from few of the vectors, and is the least sure. Warming fills the low modes, but its thermal factor also weakens every one-phonon line, so the warm spectrum can lie under the cold one at high energies.

| Energy (meV) | 20 K, Q 0 to 2 | 20 K, Q 2 to 4 | 20 K, Q 4 to 6 | 20 K, Q 6 to 8 | 20 K, Q 8 to 10 | 300 K, Q 2 to 10 |
| --- | --- | --- | --- | --- | --- | --- |
| 0.0 to 2.1 | 0.9 | 21.5 | 61.0 | 192.5 | 311.2 | 814.8 |
| 2.1 to 4.2 | 1.4 | 27.6 | 107.1 | 187.7 | 285.9 | 568.3 |
| 4.2 to 6.3 | 2.9 | 52.3 | 127.7 | 232.3 | 345.2 | 501.2 |
| 6.3 to 8.4 | 5.0 | 81.5 | 192.6 | 351.6 | 566.0 | 610.3 |
| 8.4 to 10.5 | 5.2 | 58.9 | 147.8 | 256.0 | 378.8 | 343.9 |
| 10.5 to 12.6 | 4.7 | 44.9 | 121.2 | 194.2 | 318.1 | 235.5 |
| 12.6 to 14.7 | 6.9 | 63.5 | 169.6 | 302.0 | 456.7 | 296.7 |
| 14.7 to 16.8 | 8.3 | 67.3 | 166.9 | 310.2 | 439.2 | 271.7 |
| 16.8 to 18.9 | 11.8 | 83.1 | 215.2 | 369.8 | 562.0 | 313.6 |
| 18.9 to 21.0 | 7.2 | 47.9 | 116.1 | 201.1 | 306.4 | 161.4 |
| 21.0 to 23.1 | 5.4 | 36.5 | 92.5 | 159.6 | 240.0 | 118.3 |
| 23.1 to 25.2 | 2.9 | 25.4 | 63.3 | 111.2 | 149.1 | 77.5 |
| 25.2 to 27.3 | 2.3 | 18.6 | 41.8 | 73.4 | 115.3 | 53.4 |
| 27.3 to 29.4 | 4.4 | 32.5 | 84.1 | 159.9 | 233.0 | 107.6 |
| 29.4 to 31.5 | 4.3 | 38.9 | 99.9 | 186.4 | 271.9 | 119.8 |
| 31.5 to 33.6 | 6.6 | 48.1 | 115.6 | 217.5 | 331.2 | 135.7 |
| 33.6 to 35.7 | 6.0 | 33.7 | 78.7 | 142.9 | 218.0 | 88.9 |
| 35.7 to 37.8 | 4.8 | 20.2 | 55.9 | 104.0 | 144.5 | 58.6 |
| 37.8 to 39.9 | 3.5 | 15.5 | 42.6 | 78.7 | 107.7 | 44.2 |
| 39.9 to 42.0 | 2.8 | 11.6 | 32.4 | 62.1 | 85.5 | 33.7 |
| 42.0 to 44.1 | 1.6 | 6.7 | 19.6 | 34.1 | 51.3 | 19.1 |
| 44.1 to 46.3 | 1.6 | 6.8 | 21.2 | 37.5 | 53.4 | 20.0 |
| 46.3 to 48.4 | 1.4 | 5.3 | 17.7 | 28.7 | 42.6 | 15.7 |
| 48.4 to 50.5 | 0.1 | 0.3 | 1.8 | 3.0 | 4.0 | 1.5 |
| 73.6 to 75.7 | 0.9 | 5.1 | 14.0 | 24.9 | 35.9 | 12.9 |
| 75.7 to 77.8 | 0.2 | 1.1 | 3.3 | 6.1 | 7.4 | 3.0 |
| 77.8 to 79.9 | 0.6 | 3.8 | 9.0 | 15.9 | 22.9 | 8.7 |
| 79.9 to 82.0 | 0.1 | 0.6 | 1.9 | 2.7 | 4.7 | 1.6 |

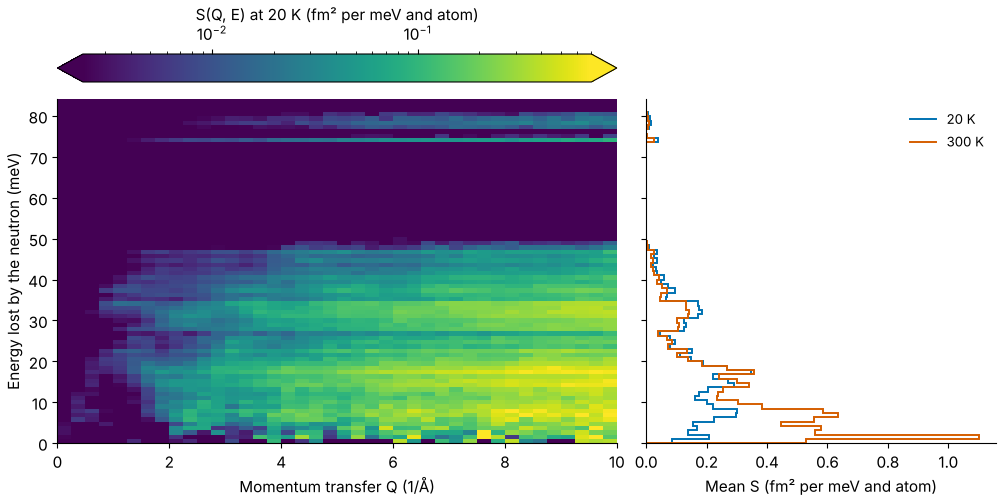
The coherent one-phonon scattering by a powder of S29 at 20 K (left, on a logarithmic scale), and its mean over Q from 2 to 10 1/Å at two temperatures (right). The speckle comes from sampling 100 vectors in each shell of Q.

These are the peaks of the mean spectrum at 20 K. A peak is a bin, 1.05 meV wide, that stands over three combined standard errors above the dip between it and any higher one. The search starts after the first bin that lies wholly above 0.1 THz, and at most the ten highest are listed.

| Energy (meV) | THz | S (fm² per meV and atom) | Standard error of S over ten batches of directions |
| --- | --- | --- | --- |
| 7.9 | 1.91 | 0.3003 | ±0.0141 |
| 14.2 | 3.43 | 0.2919 | ±0.0039 |
| 17.3 | 4.19 | 0.3468 | ±0.0053 |
| 22.6 | 5.46 | 0.1521 | ±0.0034 |
| 24.7 | 5.97 | 0.0959 | ±0.0031 |
| 32.1 | 7.75 | 0.1831 | ±0.0040 |
| 37.3 | 9.02 | 0.0939 | ±0.0016 |
| 40.5 | 9.79 | 0.0591 | ±0.0007 |
| 46.8 | 11.31 | 0.0371 | ±0.0011 |
| 74.1 | 17.92 | 0.0376 | ±0.0010 |

### Limits

As a test, six supercells were drawn from the harmonic phonons' own distribution of displacements, with zero-point motion. This is the rms force that the harmonic constants miss in them, as a share of the whole, at the first of 100, 300 and 600 K where it passes 40%. A large share need not shift an element's mean frequency much.

| T (K) | All atoms of S29 | O | Na | Cl | Cr |
| --- | --- | --- | --- | --- | --- |
| 600 | 32% | 24% | 60% | 32% | 29% |

The bars cover the sampling alone. Incoherent scattering, absorption, scattering by several phonons and the modes' widths are left out, as is which Q and E an instrument can reach. For Na in S29 60% of the rms force isn't harmonic at 600 K, so that element's motion is rough from there. No separate long-range electric term is added to the phonons, so the splitting of longitudinal from transverse optical modes is missing at Γ and rough near it. The potential has no spins, and magnetic scattering is left out.

## Powder patterns and thermal motion of polymorph S29

DFT here is VASP in r²SCAN+rVV10.

The phonons here are calculated in the learned interatomic potential that was used for the structure search.

A powder pattern is how a laboratory would recognise the phase. The lines' places follow from the cell by Bragg's law, λ = 2d sin θ, and their strengths from the structure factor F = Σ f·exp(−2π² g·U·g)·exp(2πi g·r), summed over the atoms. Here g is the reciprocal vector of length 1/d, r an atom's place, U its tensor of mean square displacements, and f its scattering strength. For X-rays f starts at the atomic number and falls with sin θ/λ, and for neutrons it's a fixed length, which doesn't grow with the atomic number. Both come from standard tables for neutral, natural atoms. The wavelength is set to λ = 1.5406 Å (copper Kα₁) throughout.

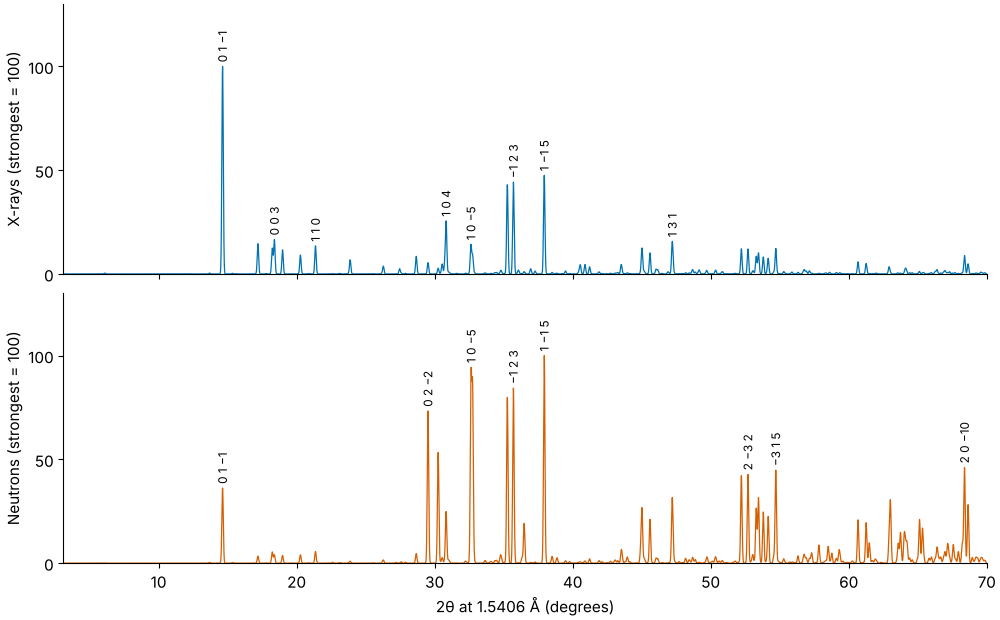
The calculated powder pattern of S29, for X-rays (top) and neutrons (bottom). Lines are given a full width of 0.12°, and some strong peaks are labelled, in the conventional cell of S29, by the reflection that adds the most at their top.

### Polymorph S29

DFT's static cell, in P1, has a = 5.851, b = 6.483 and c = 14.365 Å, with α = 91.7°, β = 98.1° and γ = 93.5°. The thermal strain comes from the learned potential's phonons in twelve strained cells. To first order it is the elastic compliance times Σ E·γ/V, where E is a mode's energy with its zero-point part, γ its Grüneisen tensor and V the volume. At 300 K that gives 0.43%, 0.16% and 1.75% along a, b and c. The cell then has a = 5.877, b = 6.494 and c = 14.619 Å, with α = 93.1°, β = 97.5° and γ = 94.2°, which is 2.3% larger in volume. The fractional coordinates are left as DFT's.

#### Thermal motion

An atom of mass m has U = Σ E·e·e*/(m·ω²), averaged over the mesh's wave vectors and summed over the branches, where E is a mode's energy with its zero-point part and e the atom's part of its eigenvector. These come from the learned potential's harmonic phonons, on a mesh of 12×10×4. A finite mesh misses a little of the longest waves' motion. At 300 K the distinct sites have the following, in Å², with B = 8π²U for the mean.

| Element and Wyckoff letter | x | y | z | Least U | Middle | Greatest | Mean U | B |
| --- | --- | --- | --- | --- | --- | --- | --- | --- |
| O a | 0.7282 | 0.9675 | 0.8303 | 0.0092 | 0.0111 | 0.0189 | 0.0131 | 1.03 |
| O a | 0.4099 | 0.2969 | 0.1629 | 0.0092 | 0.0110 | 0.0193 | 0.0132 | 1.04 |
| Na a | 0.9240 | 0.2657 | 0.8723 | 0.0148 | 0.0313 | 0.0518 | 0.0326 | 2.58 |
| Na a | 0.6075 | 0.5975 | 0.1990 | 0.0150 | 0.0313 | 0.0469 | 0.0311 | 2.45 |
| Cl a | 0.5729 | 0.6126 | 0.4027 | 0.0112 | 0.0128 | 0.0242 | 0.0161 | 1.27 |
| Cl a | 0.3391 | 0.1148 | 0.3568 | 0.0108 | 0.0136 | 0.0221 | 0.0155 | 1.23 |
| Cl a | 0.5601 | 0.5426 | 0.8067 | 0.0108 | 0.0115 | 0.0218 | 0.0147 | 1.16 |
| Cl a | 0.1103 | 0.6736 | 0.9117 | 0.0104 | 0.0122 | 0.0184 | 0.0137 | 1.08 |
| Cl a | 0.2071 | 0.9585 | 0.7423 | 0.0113 | 0.0132 | 0.0224 | 0.0156 | 1.23 |
| Cl a | 0.6680 | 0.7856 | 0.0239 | 0.0101 | 0.0133 | 0.0209 | 0.0148 | 1.17 |
| Cl a | 0.3748 | 0.1650 | 0.9520 | 0.0114 | 0.0135 | 0.0206 | 0.0152 | 1.20 |
| Cl a | 0.9960 | 0.4557 | 0.6918 | 0.0109 | 0.0125 | 0.0223 | 0.0152 | 1.20 |
| Cl a | 0.6835 | 0.8273 | 0.6204 | 0.0116 | 0.0129 | 0.0221 | 0.0156 | 1.23 |
| Cl a | 0.1148 | 0.7106 | 0.5018 | 0.0109 | 0.0128 | 0.0235 | 0.0157 | 1.24 |
| Cl a | 0.4628 | 0.3316 | 0.5740 | 0.0114 | 0.0127 | 0.0222 | 0.0154 | 1.22 |
| Cl a | 0.2387 | 0.8742 | 0.1397 | 0.0105 | 0.0114 | 0.0228 | 0.0149 | 1.18 |
| Cl a | 0.8874 | 0.2894 | 0.0738 | 0.0110 | 0.0133 | 0.0227 | 0.0156 | 1.24 |
| Cl a | 0.9206 | 0.2360 | 0.4760 | 0.0105 | 0.0126 | 0.0243 | 0.0158 | 1.25 |
| Cl a | 0.0602 | 0.4977 | 0.2832 | 0.0114 | 0.0132 | 0.0215 | 0.0154 | 1.21 |
| Cl a | 0.7893 | 0.0069 | 0.2446 | 0.0105 | 0.0126 | 0.0190 | 0.0140 | 1.11 |
| Cr a | 0.5513 | 0.0899 | 0.1051 | 0.0080 | 0.0098 | 0.0144 | 0.0108 | 0.85 |
| Cr a | 0.8722 | 0.7624 | 0.7730 | 0.0081 | 0.0097 | 0.0145 | 0.0108 | 0.85 |
| Cr a | 0.4657 | 0.8567 | 0.8735 | 0.0080 | 0.0097 | 0.0145 | 0.0107 | 0.84 |
| Cr a | 0.7931 | 0.5307 | 0.5475 | 0.0085 | 0.0097 | 0.0163 | 0.0115 | 0.91 |
| Cr a | 0.1486 | 0.1871 | 0.2067 | 0.0080 | 0.0099 | 0.0148 | 0.0109 | 0.86 |
| Cr a | 0.2432 | 0.4143 | 0.4334 | 0.0084 | 0.0100 | 0.0160 | 0.0115 | 0.91 |

| T (K) | Mean U of O | Mean U of Na | Mean U of Cl | Mean U of Cr |
| --- | --- | --- | --- | --- |
| 0 | 0.0035 | 0.0065 | 0.0031 | 0.0019 |
| 100 | 0.0058 | 0.0121 | 0.0059 | 0.0042 |
| 200 | 0.0093 | 0.0217 | 0.0104 | 0.0075 |
| 300 | 0.0131 | 0.0319 | 0.0152 | 0.0110 |
| 400 | 0.0171 | 0.0421 | 0.0201 | 0.0145 |
| 600 | 0.0251 | 0.0628 | 0.0299 | 0.0217 |
| 900 | 0.0373 | 0.0940 | 0.0446 | 0.0324 |

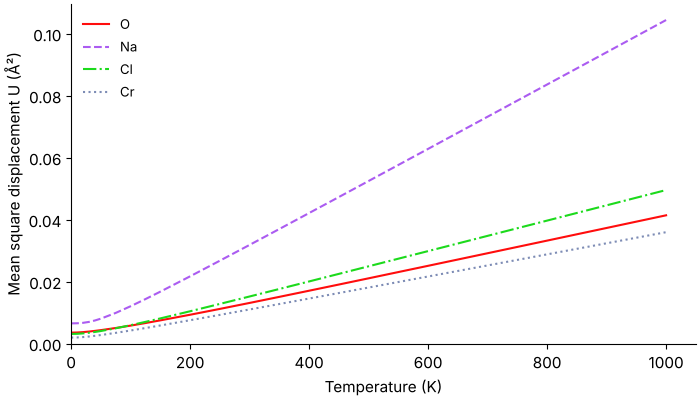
The harmonic mean square displacement along one direction in S29, averaged over directions and over each element's atoms. What remains at 0 K is zero-point motion.

#### The strongest X-ray line, worked through

For 0 1 −1, d = 6.0478 Å, so 2θ = 14.64° and sin θ/λ = 0.0827 per Å. Each element's sum is over its atoms in the calculated cell of 26, and holds their phases and thermal factors.

| Element | f (electrons) | Sum, real part | Imaginary part |
| --- | --- | --- | --- |
| O | 7.47 | 1.305 | 1.492 |
| Na | 10.04 | −1.569 | 1.202 |
| Cl | 15.74 | 1.917 | −2.152 |
| Cr | 22.38 | 5.920 | −0.610 |

Adding f times each sum gives |F| = 158.5 electrons. The line's strength is |F|² times the number of equivalent reflections, 2, times the Lorentz and polarisation factor (1 + cos²2θ)/(sin²θ·cos θ) = 120.3. Neutrons have the same form without the factor 1 + cos²2θ.

#### Lines

From 2θ = 3.1° to 70°, 139 distinct reflections reach 1% of the strongest for X-rays or for neutrons. Reflections that overlap are listed apart.

| h k l | d (Å) | 2θ (°) | Equivalents | X-ray F (electrons) | X-ray strength (strongest = 100) | Neutron F (fm) | Neutron strength (strongest = 100) |
| --- | --- | --- | --- | --- | --- | --- | --- |
| 0 1 −1 | 6.0478 | 14.64 | 2 | 158.5 | 100.0 | 42.9 | 36.2 |
| 1 0 1 | 5.1523 | 17.20 | 2 | 71.5 | 14.6 | 15.3 | 3.4 |
| 1 0 −2 | 4.8611 | 18.24 | 2 | 69.6 | 12.3 | 20.5 | 5.4 |
| 0 0 3 | 4.8207 | 18.39 | 2 | 81.2 | 16.5 | 17.9 | 4.0 |
| 0 1 2 | 4.6719 | 18.98 | 2 | 70.5 | 11.6 | 17.7 | 3.7 |
| −1 1 1 | 4.3765 | 20.27 | 2 | 66.8 | 9.1 | 19.7 | 4.0 |
| 1 1 0 | 4.1556 | 21.36 | 2 | 85.1 | 13.2 | 23.9 | 5.4 |
| 1 −1 2 | 3.7238 | 23.88 | 2 | 68.7 | 6.8 | 11.0 | 0.9 |
| 1 1 −3 | 3.3882 | 26.28 | 2 | 55.9 | 3.7 | 14.7 | 1.4 |
| 0 1 −4 | 3.2457 | 27.46 | 2 | 47.9 | 2.5 | 3.4 | 0.1 |
| 0 2 1 | 3.1116 | 28.67 | 2 | 92.7 | 8.5 | 29.4 | 4.6 |
| 0 2 −2 | 3.0239 | 29.52 | 2 | 76.8 | 5.5 | 120.6 | 73.4 |
| 1 1 3 | 2.9519 | 30.25 | 2 | 56.0 | 2.8 | 105.3 | 53.3 |
| 2 0 −1 | 2.9242 | 30.55 | 2 | 68.5 | 4.0 | 21.9 | 2.3 |
| −1 1 4 | 2.9067 | 30.74 | 2 | 73.1 | 4.5 | 15.3 | 1.1 |
| 1 0 4 | 2.8979 | 30.83 | 2 | 171.1 | 24.7 | 72.3 | 24.3 |
| 0 2 2 | 2.8822 | 31.00 | 2 | 32.0 | 0.9 | 17.9 | 1.5 |
| 1 2 −1 | 2.7439 | 32.61 | 2 | 86.7 | 5.6 | 33.1 | 4.6 |
| 1 0 −5 | 2.7418 | 32.63 | 2 | 107.0 | 8.5 | 140.5 | 82.4 |
| 2 −1 0 | 2.7324 | 32.75 | 2 | 105.3 | 8.2 | 138.7 | 79.8 |
| 1 2 −2 | 2.6614 | 33.65 | 2 | 28.3 | 0.6 | 18.1 | 1.3 |
| 0 2 3 | 2.6078 | 34.36 | 2 | 30.9 | 0.6 | 18.1 | 1.2 |
| 2 1 −1 | 2.5982 | 34.49 | 2 | 32.3 | 0.7 | 18.7 | 1.3 |
| 0 1 5 | 2.5790 | 34.76 | 2 | 28.9 | 0.5 | 24.5 | 2.2 |
| 2 0 2 | 2.5762 | 34.80 | 2 | 41.7 | 1.1 | 22.2 | 1.8 |
| 2 1 0 | 2.5718 | 34.86 | 2 | 26.9 | 0.5 | 16.6 | 1.0 |
| 2 1 −2 | 2.5430 | 35.26 | 2 | 260.8 | 42.9 | 148.3 | 79.6 |
| −1 2 3 | 2.5128 | 35.70 | 2 | 268.2 | 44.1 | 154.3 | 84.2 |
| −2 1 3 | 2.4867 | 36.09 | 2 | 44.0 | 1.2 | 6.6 | 0.2 |
| 2 1 1 | 2.4708 | 36.33 | 2 | 14.9 | 0.1 | 27.6 | 2.6 |
| 1 2 2 | 2.4609 | 36.48 | 2 | 40.6 | 1.0 | 74.6 | 18.9 |
| 2 0 −4 | 2.4306 | 36.95 | 2 | 66.4 | 2.5 | 10.3 | 0.4 |
| 0 0 6 | 2.4104 | 37.27 | 2 | 49.7 | 1.4 | 13.2 | 0.6 |
| 1 −1 5 | 2.3697 | 37.94 | 2 | 297.5 | 47.5 | 177.7 | 100.0 |
| 0 2 4 | 2.3359 | 38.51 | 2 | 37.5 | 0.7 | 32.3 | 3.2 |
| 1 2 −4 | 2.3151 | 38.87 | 2 | 20.4 | 0.2 | 27.8 | 2.3 |
| 2 −1 3 | 2.2808 | 39.48 | 2 | 53.7 | 1.4 | 19.8 | 1.2 |
| 0 2 −5 | 2.2277 | 40.46 | 2 | 50.8 | 1.2 | 10.9 | 0.3 |
| 1 1 −6 | 2.2229 | 40.55 | 2 | 95.3 | 4.2 | 14.5 | 0.6 |
| 2 −2 1 | 2.2053 | 40.89 | 2 | 98.5 | 4.4 | 18.9 | 1.0 |
| −2 2 2 | 2.1883 | 41.22 | 2 | 87.8 | 3.4 | 27.7 | 2.1 |
| 0 3 0 | 2.1545 | 41.90 | 2 | 47.5 | 1.0 | 19.9 | 1.0 |
| 2 2 −1 | 2.0980 | 43.08 | 2 | 29.9 | 0.4 | 23.6 | 1.4 |
| 2 1 −5 | 2.0783 | 43.51 | 2 | 72.8 | 2.1 | 21.3 | 1.1 |
| 2 2 0 | 2.0778 | 43.52 | 2 | 74.4 | 2.2 | 41.8 | 4.3 |
| 2 2 −2 | 2.0747 | 43.59 | 2 | 30.7 | 0.4 | 22.3 | 1.2 |
| 1 −3 1 | 2.0583 | 43.95 | 2 | 37.1 | 0.5 | 34.9 | 3.0 |
| 0 3 −3 | 2.0159 | 44.93 | 2 | 40.6 | 0.6 | 50.3 | 5.9 |
| 2 2 −3 | 2.0121 | 45.02 | 2 | 183.8 | 12.4 | 104.2 | 25.4 |
| 0 1 −7 | 2.0057 | 45.17 | 2 | 60.4 | 1.3 | 30.1 | 2.1 |
| −1 3 2 | 1.9878 | 45.60 | 2 | 169.0 | 10.2 | 96.1 | 21.1 |
| 1 1 6 | 1.9700 | 46.04 | 2 | 79.9 | 2.2 | 32.6 | 2.4 |
| 2 1 4 | 1.9648 | 46.17 | 2 | 71.6 | 1.8 | 29.5 | 2.0 |
| 1 3 1 | 1.9239 | 47.20 | 2 | 187.5 | 11.6 | 109.2 | 25.7 |
| 2 0 5 | 1.9228 | 47.23 | 2 | 80.2 | 2.1 | 39.7 | 3.4 |
| −1 1 7 | 1.9224 | 47.24 | 2 | 62.0 | 1.3 | 8.4 | 0.2 |
| 0 3 3 | 1.9215 | 47.27 | 2 | 76.4 | 1.9 | 45.1 | 4.4 |
| 3 0 −3 | 1.8869 | 48.19 | 2 | 43.0 | 0.6 | 30.1 | 1.9 |
| 1 2 5 | 1.8782 | 48.43 | 2 | 37.1 | 0.4 | 26.3 | 1.4 |
| −1 2 6 | 1.8698 | 48.66 | 2 | 60.0 | 1.1 | 21.0 | 0.9 |
| 1 0 7 | 1.8681 | 48.70 | 2 | 63.9 | 1.3 | 32.4 | 2.1 |
| 2 −2 4 | 1.8619 | 48.88 | 2 | 55.5 | 0.9 | 29.1 | 1.7 |
| 1 −2 6 | 1.8513 | 49.17 | 2 | 72.2 | 1.6 | 10.0 | 0.2 |
| 3 1 −1 | 1.8334 | 49.69 | 2 | 65.4 | 1.3 | 25.4 | 1.3 |
| −2 2 5 | 1.8315 | 49.74 | 2 | 47.8 | 0.7 | 33.0 | 2.2 |
| 3 0 −4 | 1.8118 | 50.32 | 2 | 33.7 | 0.3 | 23.7 | 1.1 |
| 1 −3 4 | 1.8106 | 50.36 | 2 | 72.6 | 1.5 | 30.4 | 1.8 |
| −2 3 1 | 1.7942 | 50.85 | 2 | 59.1 | 1.0 | 23.6 | 1.1 |
| 1 2 −7 | 1.7503 | 52.22 | 2 | 215.2 | 12.1 | 152.2 | 42.1 |
| 2 −3 2 | 1.7356 | 52.70 | 2 | 216.1 | 12.0 | 154.1 | 42.6 |
| 3 1 −4 | 1.7252 | 53.04 | 2 | 66.7 | 1.1 | 46.0 | 3.8 |
| 3 0 3 | 1.7174 | 53.30 | 2 | 183.7 | 8.4 | 122.0 | 26.2 |
| 1 3 −5 | 1.7131 | 53.44 | 2 | 54.3 | 0.7 | 30.2 | 1.6 |
| 0 1 8 | 1.7126 | 53.46 | 2 | 193.9 | 9.3 | 130.3 | 29.7 |
| 3 1 2 | 1.7024 | 53.81 | 2 | 182.5 | 8.1 | 119.0 | 24.5 |
| 0 2 7 | 1.6920 | 54.16 | 2 | 173.3 | 7.2 | 113.6 | 22.1 |
| 2 3 −1 | 1.6804 | 54.57 | 2 | 62.8 | 0.9 | 42.0 | 3.0 |
| −3 1 5 | 1.6763 | 54.71 | 2 | 218.4 | 11.2 | 160.3 | 43.4 |
| −1 3 5 | 1.6756 | 54.74 | 2 | 71.4 | 1.2 | 29.5 | 1.5 |
| 0 3 −6 | 1.6603 | 55.28 | 2 | 69.4 | 1.1 | 34.8 | 2.0 |
| −2 3 4 | 1.6322 | 56.32 | 2 | 57.9 | 0.7 | 44.2 | 3.1 |
| 3 1 3 | 1.6221 | 56.70 | 2 | 32.0 | 0.2 | 25.8 | 1.1 |
| 3 0 −6 | 1.6204 | 56.77 | 2 | 94.4 | 1.9 | 47.7 | 3.6 |
| 3 2 −2 | 1.6164 | 56.92 | 2 | 68.6 | 1.0 | 27.1 | 1.2 |
| −3 2 4 | 1.6105 | 57.15 | 2 | 82.7 | 1.5 | 34.9 | 1.9 |
| 0 0 9 | 1.6069 | 57.29 | 2 | 31.4 | 0.2 | 38.3 | 2.3 |
| 3 −1 4 | 1.6061 | 57.32 | 2 | 29.2 | 0.2 | 43.0 | 2.9 |
| 2 3 −4 | 1.5930 | 57.83 | 2 | 11.7 | 0.0 | 70.9 | 7.8 |
| −1 4 1 | 1.5763 | 58.51 | 2 | 12.6 | 0.0 | 72.2 | 7.9 |
| 3 2 1 | 1.5699 | 58.77 | 2 | 7.2 | 0.0 | 54.6 | 4.5 |
| 1 −4 2 | 1.5618 | 59.10 | 2 | 54.2 | 0.6 | 32.3 | 1.6 |
| 0 3 6 | 1.5573 | 59.29 | 2 | 7.0 | 0.0 | 56.9 | 4.8 |
| 0 4 2 | 1.5558 | 59.35 | 2 | 54.9 | 0.6 | 44.3 | 2.9 |
| 1 4 0 | 1.5252 | 60.67 | 2 | 176.8 | 5.8 | 120.5 | 20.9 |
| 0 4 −4 | 1.5119 | 61.26 | 2 | 166.3 | 5.0 | 117.3 | 19.5 |
| 2 1 7 | 1.5070 | 61.48 | 2 | 29.0 | 0.2 | 81.7 | 9.4 |
| 3 2 −5 | 1.4977 | 61.90 | 2 | 30.1 | 0.2 | 32.4 | 1.5 |
| 2 2 6 | 1.4759 | 62.92 | 2 | 139.3 | 3.3 | 87.2 | 10.4 |
| 1 −3 7 | 1.4742 | 63.00 | 2 | 47.6 | 0.4 | 113.2 | 17.4 |
| 3 1 −7 | 1.4735 | 63.04 | 2 | 35.6 | 0.2 | 96.6 | 12.7 |
| 4 0 −2 | 1.4621 | 63.59 | 2 | 24.0 | 0.1 | 80.9 | 8.8 |
| −3 3 3 | 1.4588 | 63.74 | 2 | 47.3 | 0.4 | 104.7 | 14.6 |
| −2 2 8 | 1.4533 | 64.01 | 2 | 37.4 | 0.2 | 93.5 | 11.6 |
| −4 1 1 | 1.4518 | 64.09 | 2 | 106.9 | 1.9 | 70.3 | 6.6 |
| −2 1 9 | 1.4503 | 64.16 | 2 | 100.7 | 1.7 | 60.9 | 4.9 |
| 2 0 8 | 1.4489 | 64.23 | 2 | 17.6 | 0.1 | 75.1 | 7.5 |
| 3 1 5 | 1.4454 | 64.41 | 2 | 57.7 | 0.5 | 41.8 | 2.3 |
| 3 2 −6 | 1.4345 | 64.96 | 2 | 28.3 | 0.1 | 29.2 | 1.1 |
| 1 2 8 | 1.4316 | 65.10 | 2 | 67.8 | 0.7 | 51.6 | 3.5 |
| 0 1 −10 | 1.4311 | 65.13 | 2 | 55.0 | 0.5 | 116.7 | 17.7 |
| 3 −2 5 | 1.4271 | 65.34 | 2 | 52.7 | 0.4 | 112.1 | 16.2 |
| 4 0 1 | 1.4253 | 65.43 | 2 | 60.3 | 0.6 | 49.1 | 3.1 |
| 3 0 6 | 1.4182 | 65.80 | 2 | 12.5 | 0.0 | 33.1 | 1.4 |
| −1 2 9 | 1.4146 | 65.99 | 2 | 52.0 | 0.4 | 42.4 | 2.3 |
| 3 −3 3 | 1.4096 | 66.25 | 2 | 72.8 | 0.8 | 39.2 | 1.9 |
| 1 3 −8 | 1.4070 | 66.39 | 2 | 115.0 | 2.0 | 73.3 | 6.8 |
| 4 1 −1 | 1.4056 | 66.46 | 2 | 28.1 | 0.1 | 32.9 | 1.4 |
| −2 4 3 | 1.4040 | 66.55 | 2 | 22.3 | 0.1 | 32.8 | 1.4 |
| −1 1 10 | 1.4019 | 66.66 | 2 | 53.0 | 0.4 | 46.8 | 2.7 |
| −4 1 4 | 1.3982 | 66.86 | 2 | 72.3 | 0.8 | 42.3 | 2.2 |
| 2 −4 3 | 1.3962 | 66.97 | 2 | 102.4 | 1.6 | 64.2 | 5.1 |
| 3 2 4 | 1.3937 | 67.11 | 2 | 56.9 | 0.5 | 45.6 | 2.6 |
| 4 1 0 | 1.3925 | 67.17 | 2 | 29.2 | 0.1 | 35.9 | 1.6 |
| 4 1 −3 | 1.3924 | 67.18 | 2 | 32.1 | 0.2 | 73.1 | 6.6 |
| −3 1 8 | 1.3903 | 67.29 | 2 | 85.4 | 1.1 | 50.2 | 3.1 |
| 3 3 0 | 1.3852 | 67.57 | 2 | 27.5 | 0.1 | 83.3 | 8.5 |
| 4 −1 2 | 1.3822 | 67.74 | 2 | 40.2 | 0.2 | 37.1 | 1.7 |
| −2 3 7 | 1.3786 | 67.94 | 2 | 31.6 | 0.1 | 64.5 | 5.1 |
| 0 4 5 | 1.3735 | 68.22 | 2 | 30.8 | 0.1 | 83.9 | 8.5 |
| 2 4 −2 | 1.3719 | 68.32 | 2 | 38.6 | 0.2 | 30.0 | 1.1 |
| 2 0 −10 | 1.3709 | 68.38 | 2 | 182.1 | 4.8 | 150.2 | 27.3 |
| 2 3 5 | 1.3705 | 68.40 | 2 | 171.9 | 4.2 | 126.6 | 19.4 |
| 4 −2 0 | 1.3662 | 68.64 | 2 | 174.2 | 4.3 | 143.0 | 24.6 |
| 2 2 −9 | 1.3660 | 68.65 | 2 | 57.5 | 0.5 | 45.9 | 2.5 |
| 1 0 10 | 1.3607 | 68.96 | 2 | 22.0 | 0.1 | 36.0 | 1.6 |
| 1 3 7 | 1.3560 | 69.23 | 2 | 50.6 | 0.4 | 42.6 | 2.2 |
| −1 3 8 | 1.3541 | 69.34 | 2 | 30.5 | 0.1 | 43.8 | 2.3 |
| −4 2 3 | 1.3505 | 69.55 | 2 | 74.5 | 0.8 | 39.6 | 1.9 |
| 1 4 −6 | 1.3489 | 69.65 | 2 | 54.8 | 0.4 | 43.1 | 2.2 |

### Limits

As a test, six supercells were drawn from the harmonic phonons' own distribution of displacements, with zero-point motion. This is the rms force that the harmonic constants miss in them, as a share of the whole, at the first of 100, 300 and 600 K where it passes 40%. A large share need not shift an element's mean frequency much.

| T (K) | All atoms of S29 | O | Na | Cl | Cr |
| --- | --- | --- | --- | --- | --- |
| 600 | 32% | 24% | 60% | 32% | 29% |

Texture, absorption, anomalous scattering and diffuse scattering are left out. The neutron pattern is the nuclei's alone, with no magnetic lines. For Na in S29 60% of the rms force isn't harmonic at 600 K, so that element's motion is rough from there. No separate long-range electric term is added to the phonons, so the splitting of longitudinal from transverse optical modes is missing at Γ and rough near it.

## Local structure and the atoms' vibrations of polymorph S29

The phonons here are calculated in the learned interatomic potential that was used for the structure search.

Total scattering and X-ray absorption fine structure see distances between atoms, blurred by vibration. Neighbours tend to move together, so the blur is less than their separate motions would give. For two atoms joined by the unit vector d, the mean square relative displacement is σ² = d·U₁·d + d·U₂·d − 2⟨(d·u₁)(d·u₂)⟩, where U is an atom's own mean square displacement and the last term is summed over all the phonons with their phases.

### Polymorph S29

The phonons are the learned potential's, from a supercell of 260 atoms and a mesh of 12×10×4 wave vectors. Distances are those of its static structure, with no thermal expansion.

#### Near contacts

Each row is a set of contacts that symmetry makes equal, in the first shell of its two elements. Two elements are listed if their shortest distance is within 1.25 times the larger of their nearest-neighbour distances. A shell ends at the widest gap in their distances that begins within 1.35 times the shortest. σ² is in Å². The last column is the share of the two atoms' separate motion at 300 K that their moving together removes.

| Pair | Length (Å) | In the primitive cell | σ² at 20 K | σ² at 100 K | σ² at 200 K | σ² at 300 K | σ² at 450 K | σ² at 600 K | Correlation |
| --- | --- | --- | --- | --- | --- | --- | --- | --- | --- |
| Na–O | 2.220 | 1 | 0.0049 | 0.0052 | 0.0065 | 0.0082 | 0.0113 | 0.0145 | 68% |
| Na–O | 2.222 | 1 | 0.0049 | 0.0052 | 0.0065 | 0.0083 | 0.0114 | 0.0147 | 68% |
| Cl–O | 2.831 | 1 | 0.0038 | 0.0040 | 0.0048 | 0.0059 | 0.0080 | 0.0102 | 75% |
| Cl–O | 2.835 | 1 | 0.0038 | 0.0040 | 0.0048 | 0.0060 | 0.0081 | 0.0103 | 75% |
| Cl–O | 3.100 | 1 | 0.0055 | 0.0062 | 0.0086 | 0.0116 | 0.0164 | 0.0214 | 63% |
| Cl–O | 3.102 | 1 | 0.0053 | 0.0060 | 0.0083 | 0.0111 | 0.0157 | 0.0205 | 56% |
| Cl–O | 3.106 | 1 | 0.0053 | 0.0060 | 0.0083 | 0.0111 | 0.0157 | 0.0204 | 56% |
| Cl–O | 3.108 | 1 | 0.0055 | 0.0061 | 0.0084 | 0.0112 | 0.0159 | 0.0207 | 66% |
| Cl–O | 3.124 | 1 | 0.0053 | 0.0060 | 0.0083 | 0.0112 | 0.0158 | 0.0206 | 56% |
| Cl–O | 3.125 | 1 | 0.0055 | 0.0062 | 0.0086 | 0.0116 | 0.0164 | 0.0215 | 64% |
| Cl–O | 3.129 | 1 | 0.0055 | 0.0062 | 0.0085 | 0.0115 | 0.0163 | 0.0212 | 64% |
| Cl–O | 3.135 | 1 | 0.0054 | 0.0062 | 0.0086 | 0.0115 | 0.0164 | 0.0213 | 56% |
| Cl–O | 3.169 | 1 | 0.0048 | 0.0057 | 0.0082 | 0.0111 | 0.0157 | 0.0205 | 51% |
| Cl–O | 3.189 | 1 | 0.0048 | 0.0058 | 0.0082 | 0.0111 | 0.0158 | 0.0206 | 51% |
| Cl–O | 3.227 | 1 | 0.0048 | 0.0057 | 0.0081 | 0.0110 | 0.0156 | 0.0204 | 51% |
| Cl–O | 3.235 | 1 | 0.0048 | 0.0057 | 0.0081 | 0.0110 | 0.0156 | 0.0203 | 52% |
| Cr–O | 1.845 | 1 | 0.0023 | 0.0023 | 0.0024 | 0.0026 | 0.0031 | 0.0038 | 86% |
| Cr–O | 1.846 | 1 | 0.0023 | 0.0023 | 0.0024 | 0.0026 | 0.0032 | 0.0039 | 86% |
| Cr–O | 1.849 | 1 | 0.0023 | 0.0023 | 0.0024 | 0.0027 | 0.0032 | 0.0039 | 87% |
| Cr–O | 1.851 | 1 | 0.0023 | 0.0023 | 0.0024 | 0.0027 | 0.0032 | 0.0039 | 87% |
| Na–Cl | 2.820 | 1 | 0.0063 | 0.0082 | 0.0127 | 0.0180 | 0.0262 | 0.0345 | 41% |
| Na–Cl | 2.829 | 1 | 0.0064 | 0.0084 | 0.0132 | 0.0186 | 0.0272 | 0.0359 | 41% |
| Na–Cl | 2.851 | 1 | 0.0081 | 0.0113 | 0.0188 | 0.0270 | 0.0397 | 0.0526 | 43% |
| Na–Cl | 2.872 | 1 | 0.0083 | 0.0117 | 0.0196 | 0.0283 | 0.0417 | 0.0552 | 40% |
| Na–Cl | 2.912 | 1 | 0.0091 | 0.0138 | 0.0238 | 0.0345 | 0.0510 | 0.0676 | 34% |
| Na–Cl | 2.922 | 1 | 0.0099 | 0.0159 | 0.0279 | 0.0407 | 0.0603 | 0.0800 | 32% |
| Na–Cl | 2.939 | 1 | 0.0096 | 0.0152 | 0.0264 | 0.0385 | 0.0569 | 0.0755 | 29% |
| Na–Cl | 2.950 | 1 | 0.0091 | 0.0135 | 0.0231 | 0.0335 | 0.0494 | 0.0655 | 34% |
| Na–Cl | 2.961 | 1 | 0.0092 | 0.0139 | 0.0239 | 0.0347 | 0.0512 | 0.0679 | 33% |
| Na–Cl | 2.988 | 1 | 0.0099 | 0.0161 | 0.0283 | 0.0413 | 0.0612 | 0.0812 | 29% |
| Na–Cl | 3.324 | 1 | 0.0120 | 0.0211 | 0.0382 | 0.0561 | 0.0834 | 0.1108 | 8% |
| Na–Cl | 3.383 | 1 | 0.0126 | 0.0232 | 0.0422 | 0.0622 | 0.0924 | 0.1229 | 4% |
| Na–Cl | 3.561 | 1 | 0.0118 | 0.0210 | 0.0379 | 0.0557 | 0.0828 | 0.1100 | 8% |
| Na–Cl | 3.578 | 1 | 0.0115 | 0.0198 | 0.0357 | 0.0523 | 0.0777 | 0.1032 | 10% |
| Cr–Cl | 2.314 | 1 | 0.0024 | 0.0025 | 0.0030 | 0.0038 | 0.0052 | 0.0067 | 83% |
| Cr–Cl | 2.316 | 1 | 0.0025 | 0.0025 | 0.0031 | 0.0039 | 0.0053 | 0.0069 | 84% |
| Cr–Cl | 2.324 | 1 | 0.0025 | 0.0026 | 0.0031 | 0.0040 | 0.0054 | 0.0070 | 84% |
| Cr–Cl | 2.327 | 1 | 0.0025 | 0.0026 | 0.0031 | 0.0040 | 0.0055 | 0.0071 | 83% |
| Cr–Cl | 2.331 | 1 | 0.0025 | 0.0026 | 0.0031 | 0.0040 | 0.0055 | 0.0071 | 83% |
| Cr–Cl | 2.335 | 1 | 0.0025 | 0.0026 | 0.0032 | 0.0041 | 0.0057 | 0.0073 | 82% |
| Cr–Cl | 2.337 | 1 | 0.0025 | 0.0026 | 0.0032 | 0.0041 | 0.0057 | 0.0074 | 82% |
| Cr–Cl | 2.338 | 1 | 0.0025 | 0.0026 | 0.0032 | 0.0041 | 0.0057 | 0.0074 | 83% |
| Cr–Cl | 2.338 | 1 | 0.0025 | 0.0026 | 0.0032 | 0.0041 | 0.0057 | 0.0074 | 83% |
| Cr–Cl | 2.345 | 1 | 0.0026 | 0.0027 | 0.0033 | 0.0042 | 0.0059 | 0.0076 | 80% |
| Cr–Cl | 2.345 | 1 | 0.0026 | 0.0027 | 0.0033 | 0.0042 | 0.0058 | 0.0075 | 82% |
| Cr–Cl | 2.346 | 1 | 0.0026 | 0.0027 | 0.0034 | 0.0043 | 0.0060 | 0.0077 | 81% |
| Cr–Cl | 2.349 | 1 | 0.0026 | 0.0027 | 0.0033 | 0.0043 | 0.0059 | 0.0076 | 82% |
| Cr–Cl | 2.351 | 1 | 0.0027 | 0.0028 | 0.0035 | 0.0045 | 0.0062 | 0.0081 | 83% |
| Cr–Cl | 2.355 | 1 | 0.0026 | 0.0027 | 0.0034 | 0.0044 | 0.0060 | 0.0078 | 80% |
| Cr–Cl | 2.359 | 1 | 0.0026 | 0.0028 | 0.0034 | 0.0045 | 0.0062 | 0.0080 | 82% |
| Cr–Cl | 2.360 | 1 | 0.0027 | 0.0028 | 0.0035 | 0.0046 | 0.0064 | 0.0083 | 82% |
| Cr–Cl | 2.362 | 1 | 0.0027 | 0.0028 | 0.0036 | 0.0046 | 0.0064 | 0.0083 | 82% |
| Cr–Cl | 2.364 | 1 | 0.0027 | 0.0028 | 0.0035 | 0.0046 | 0.0064 | 0.0083 | 79% |
| Cr–Cl | 2.365 | 1 | 0.0027 | 0.0029 | 0.0036 | 0.0047 | 0.0066 | 0.0085 | 82% |
| Cr–Cl | 2.367 | 1 | 0.0027 | 0.0028 | 0.0036 | 0.0046 | 0.0064 | 0.0083 | 82% |
| Cr–Cl | 2.368 | 1 | 0.0028 | 0.0029 | 0.0036 | 0.0048 | 0.0066 | 0.0086 | 81% |
| Cr–Cl | 2.369 | 1 | 0.0028 | 0.0029 | 0.0038 | 0.0049 | 0.0069 | 0.0089 | 81% |
| Cr–Cl | 2.376 | 1 | 0.0027 | 0.0029 | 0.0036 | 0.0047 | 0.0066 | 0.0086 | 79% |
| Cr–Cl | 2.379 | 1 | 0.0029 | 0.0030 | 0.0039 | 0.0051 | 0.0071 | 0.0093 | 80% |
| Cr–Cl | 2.383 | 1 | 0.0028 | 0.0029 | 0.0038 | 0.0049 | 0.0069 | 0.0089 | 78% |
| Cr–Cl | 2.383 | 1 | 0.0028 | 0.0029 | 0.0037 | 0.0049 | 0.0068 | 0.0088 | 77% |
| Cr–Cl | 2.398 | 1 | 0.0030 | 0.0032 | 0.0042 | 0.0055 | 0.0078 | 0.0101 | 79% |
| Cr–Cl | 2.434 | 1 | 0.0030 | 0.0032 | 0.0043 | 0.0057 | 0.0081 | 0.0105 | 73% |
| Cr–Cl | 2.456 | 1 | 0.0031 | 0.0034 | 0.0045 | 0.0061 | 0.0086 | 0.0113 | 70% |
| Cr–Cl | 2.459 | 1 | 0.0031 | 0.0034 | 0.0046 | 0.0062 | 0.0089 | 0.0116 | 72% |
| Cr–Cl | 2.467 | 1 | 0.0032 | 0.0035 | 0.0047 | 0.0064 | 0.0091 | 0.0118 | 69% |

Where a shell is narrow, a measurement sees its thermal σ² and the static variance of its lengths added together. By kind, and split at any gap of over 0.2 Å, these are:

| Pair | Contacts in the primitive cell | Mean length (Å) | Static variance (Å²) | Thermal σ² at 20 K (Å²) | At 300 K | Range of lengths (Å) | Range of σ² at 300 K |
| --- | --- | --- | --- | --- | --- | --- | --- |
| Na–O | 2 | 2.221 | 0.0000 | 0.0049 | 0.0083 | 2.220 to 2.222 | 0.0082 to 0.0083 |
| Cl–O from 2.83 Å | 2 | 2.833 | 0.0000 | 0.0038 | 0.0060 | 2.831 to 2.835 | 0.0059 to 0.0060 |
| Cl–O from 3.10 Å | 12 | 3.146 | 0.0021 | 0.0052 | 0.0112 | 3.100 to 3.235 | 0.0110 to 0.0116 |
| Cr–O | 4 | 1.848 | 0.0000 | 0.0023 | 0.0026 | 1.845 to 1.851 | 0.0026 to 0.0027 |
| Na–Cl from 2.82 Å | 10 | 2.904 | 0.0031 | 0.0086 | 0.0315 | 2.820 to 2.988 | 0.0180 to 0.0413 |
| Na–Cl from 3.32 Å | 4 | 3.462 | 0.0121 | 0.0120 | 0.0566 | 3.324 to 3.578 | 0.0523 to 0.0622 |
| Cr–Cl | 32 | 2.366 | 0.0015 | 0.0027 | 0.0047 | 2.314 to 2.467 | 0.0038 to 0.0064 |

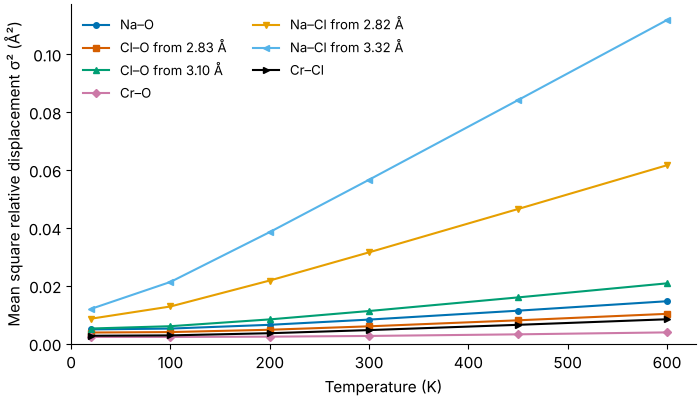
The mean σ² of each kind of near contact in S29. A stiff bond has a small value that rises slowly.

#### Pair distribution

Every pair within 13.5 Å adds a Gaussian of variance σ² at its distance. With ρᵢⱼ(r) the pairs of two elements per Å and per atom, each counted from both of its atoms, ρ the atoms per Å³ and w an element's weight, G(r) = Σ wᵢ·wⱼ·ρᵢⱼ(r)/(⟨w⟩²·r) − 4πr·ρ. Here ρ = 1/20.690. For X-rays w is taken as the atomic number, and for neutrons it is the natural element's scattering length in pymatgen's table. At 300 K, in 1/Å²:

| r (Å) | X-rays | neutrons |
| --- | --- | --- |
| 1.20 | −0.73 | −0.73 |
| 1.30 | −0.79 | −0.79 |
| 1.40 | −0.85 | −0.85 |
| 1.50 | −0.91 | −0.91 |
| 1.60 | −0.97 | −0.97 |
| 1.70 | −1.02 | −1.02 |
| 1.80 | −0.55 | −0.77 |
| 1.90 | −0.68 | −0.87 |
| 2.00 | −1.20 | −1.20 |
| 2.10 | −1.23 | −1.22 |
| 2.20 | −0.60 | −0.92 |
| 2.30 | 4.29 | 1.31 |
| 2.40 | 4.60 | 1.39 |
| 2.50 | −0.04 | −0.81 |
| 2.60 | −1.31 | −1.40 |
| 2.70 | −1.39 | −1.35 |
| 2.80 | −1.24 | −1.09 |
| 2.90 | −1.21 | −1.07 |
| 3.00 | −0.67 | −0.71 |
| 3.10 | 0.01 | 0.84 |
| 3.20 | 0.87 | 2.96 |
| 3.30 | 1.74 | 4.08 |
| 3.40 | 2.23 | 3.91 |
| 3.50 | 1.74 | 2.52 |
| 3.60 | 0.57 | 1.01 |
| 3.70 | −0.59 | −0.04 |
| 3.80 | −1.20 | −0.71 |
| 3.90 | −1.25 | −1.06 |
| 4.00 | −0.93 | −1.12 |
| 4.10 | −0.39 | −0.92 |
| 4.20 | 0.15 | −0.53 |
| 4.30 | 0.08 | −0.43 |
| 4.40 | −0.71 | −0.93 |
| 4.50 | −1.27 | −1.22 |
| 4.60 | −0.94 | −0.57 |
| 4.70 | −0.53 | 0.01 |
| 4.80 | −1.12 | −1.03 |
| 4.90 | −1.49 | −1.74 |
| 5.00 | −1.43 | −1.77 |
| 5.10 | −1.20 | −1.68 |
| 5.20 | −0.37 | −1.28 |
| 5.30 | 0.95 | −0.49 |
| 5.40 | 1.62 | 0.16 |
| 5.50 | 1.34 | 0.52 |
| 5.60 | 1.01 | 1.09 |
| 5.70 | 1.46 | 2.21 |
| 5.80 | 2.23 | 3.31 |
| 5.90 | 2.17 | 3.29 |
| 6.00 | 1.15 | 2.02 |
| 6.10 | −0.19 | 0.37 |
| 6.20 | −1.10 | −0.81 |
| 6.30 | −1.39 | −1.29 |
| 6.40 | −1.33 | −1.27 |
| 6.50 | −1.23 | −1.05 |
| 6.60 | −1.10 | −0.79 |
| 6.70 | −0.62 | −0.36 |
| 6.80 | 0.24 | 0.29 |
| 6.90 | 0.97 | 0.80 |
| 7.00 | 1.19 | 0.79 |
| 7.10 | 0.91 | 0.37 |
| 7.20 | 0.50 | −0.04 |
| 7.30 | 0.32 | −0.13 |
| 7.40 | 0.26 | −0.05 |
| 7.50 | −0.02 | −0.15 |
| 7.60 | −0.34 | −0.45 |
| 7.70 | −0.28 | −0.60 |
| 7.80 | −0.05 | −0.54 |
| 7.90 | −0.04 | −0.51 |
| 8.00 | −0.34 | −0.68 |

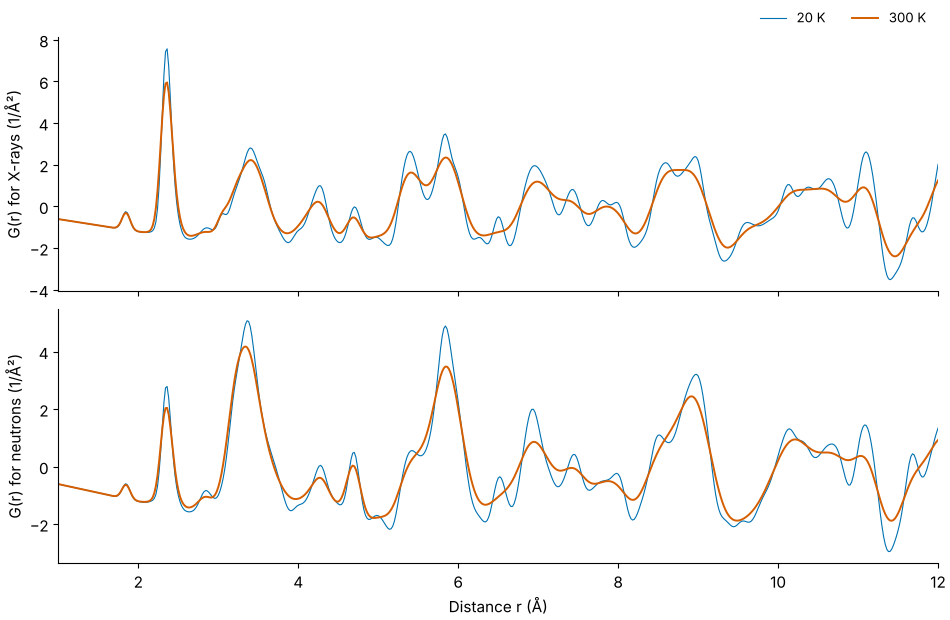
The reduced pair distribution function of S29 at 20 and 300 K, weighted for X-rays and for neutrons. The peaks' widths come from harmonic vibration alone, with no instrument's blur.

#### Kinetic energies and isotopes

An atom's kinetic energy K is half of its share of every mode's energy, and its mean force constant is its mass times its mean square angular frequency. K exceeds the classical 3kT/2 by an amount that, when hot, goes as the force constant over the mass, so among one element's sites the stiffest draws the heavy isotopes most. Modes too soft to count elsewhere are given their classical energy here. For a nominal isotope one unit heavier than the element's mean mass m, whether or not it has one, ln β = (K/kT − 3/2)/(m + 1), to first order in the mass. For the first site below at 300 K that is (54.351/25.852 − 1.5)/(16.00 + 1) = 35.44×10⁻³. Between two phases at equilibrium the difference of their 1000 ln β is the vibrational part of the fractionation, per thousand. In the heaviest elements the nucleus's size matters more.

| Element | Atoms | Nearest neighbour (Å) | K at 20 K (meV) | K at 300 K | K at 600 K | Force constant (N/m) | 1000 ln β at 300 K | At 600 K |
| --- | --- | --- | --- | --- | --- | --- | --- | --- |
| O | 1 | 1.846 | 41.310 | 54.351 | 86.027 | 222 | 35.44 | 9.64 |
| O | 1 | 1.845 | 41.372 | 54.411 | 86.064 | 223 | 35.57 | 9.68 |
| Na | 1 | 2.220 | 13.082 | 40.588 | 78.476 | 34 | 2.92 | 0.74 |
| Na | 1 | 2.222 | 13.152 | 40.590 | 78.476 | 34 | 2.92 | 0.74 |
| Cl | 1 | 2.349 | 19.173 | 42.397 | 79.404 | 105 | 3.84 | 0.98 |
| Cl | 1 | 2.337 | 19.317 | 42.483 | 79.450 | 107 | 3.93 | 1.01 |
| Cl | 1 | 2.346 | 19.249 | 42.443 | 79.430 | 106 | 3.89 | 0.99 |
| Cl | 1 | 2.368 | 18.587 | 42.067 | 79.231 | 95 | 3.49 | 0.89 |
| Cl | 1 | 2.364 | 18.540 | 42.186 | 79.295 | 98 | 3.62 | 0.92 |
| Cl | 1 | 2.379 | 18.330 | 42.019 | 79.206 | 93 | 3.44 | 0.88 |
| Cl | 1 | 2.365 | 18.758 | 42.234 | 79.319 | 100 | 3.67 | 0.94 |
| Cl | 1 | 2.316 | 18.742 | 42.222 | 79.314 | 99 | 3.65 | 0.93 |
| Cl | 1 | 2.327 | 19.223 | 42.451 | 79.434 | 106 | 3.90 | 1.00 |
| Cl | 1 | 2.331 | 19.671 | 42.632 | 79.528 | 112 | 4.09 | 1.05 |
| Cl | 1 | 2.324 | 19.762 | 42.654 | 79.540 | 112 | 4.11 | 1.05 |
| Cl | 1 | 2.335 | 19.460 | 42.556 | 79.489 | 110 | 4.01 | 1.03 |
| Cl | 1 | 2.383 | 18.225 | 42.025 | 79.211 | 94 | 3.45 | 0.88 |
| Cl | 1 | 2.314 | 19.776 | 42.694 | 79.561 | 114 | 4.16 | 1.06 |
| Cl | 1 | 2.359 | 19.003 | 42.326 | 79.367 | 103 | 3.77 | 0.96 |
| Cl | 1 | 2.362 | 18.472 | 42.040 | 79.217 | 94 | 3.46 | 0.88 |
| Cr | 1 | 1.851 | 24.596 | 44.946 | 80.777 | 270 | 4.50 | 1.18 |
| Cr | 1 | 1.849 | 24.477 | 44.902 | 80.754 | 268 | 4.47 | 1.17 |
| Cr | 1 | 1.846 | 24.151 | 44.753 | 80.677 | 261 | 4.36 | 1.14 |
| Cr | 1 | 2.316 | 23.963 | 44.452 | 80.484 | 244 | 4.14 | 1.07 |
| Cr | 1 | 1.845 | 24.293 | 44.836 | 80.722 | 265 | 4.42 | 1.16 |
| Cr | 1 | 2.314 | 24.007 | 44.477 | 80.497 | 245 | 4.16 | 1.07 |

### Limits

As a test, six supercells were drawn from the harmonic phonons' own distribution of displacements, with zero-point motion. This is the rms force that the harmonic constants miss in them, as a share of the whole, at the first of 100, 300 and 600 K where it passes 40%. A large share need not shift an element's mean frequency much.

| T (K) | All atoms of S29 | O | Na | Cl | Cr |
| --- | --- | --- | --- | --- | --- |
| 600 | 32% | 24% | 60% | 32% | 29% |

The motion is harmonic, so the peaks are symmetric. These values have no error bar of their own. The potential has no spins, so magnetic order, its heat capacity and its coupling to the lattice are left out. For Na in S29 60% of the rms force isn't harmonic at 600 K, so that element's motion is rough from there. No separate long-range electric term is added to the phonons, so the splitting of longitudinal from transverse optical modes is missing at Γ and rough near it. A shell ends at the widest gap in its distances that begins within 1.35 times the shortest. For loose contacts a small change of structure can move that end far, so their counts and means can't be compared between polymorphs. The Cl–O contacts stop at 3.235 Å, and the next is at 3.929 Å.
